# Simulated properties of La4Pr3Mo4O24, polymorph S111

The nominal charges in La4Pr3Mo4O24 are La +3, Pr +4, Mo +6 and O -2. A structure search gave the polymorphs and their orderings their names. “The learned potential” is the interatomic potential of that search. Our DFT code, like VASP, is a plane-wave DFT code. These logs supplement a report on the compound, whose other calculations supply the inputs that aren't derived here.

S111, an ordered state, as partly relaxed in r²SCAN+rVV10 with no U, in fractional coordinates:
P1; a 6.989, b 7.265, c 10.063, α 70.8, β 87.6, γ 89.8
La 0.987 0.270 0.438
La 0.213 0.070 0.842
La 0.683 0.780 0.411
La 0.544 0.399 0.123
Pr 0.742 0.869 0.750
Pr 0.217 0.642 0.661
Pr 0.727 0.374 0.759
Mo 0.598 0.952 0.056
Mo 0.472 0.236 0.514
Mo 0.017 0.506 0.999
Mo 0.149 0.843 0.283
O 0.080 0.364 0.886
O 0.107 0.951 0.568
O 0.885 0.388 0.165
O 0.985 0.009 0.315
O 0.752 0.547 0.921
O 0.346 0.242 0.360
O 0.487 0.847 0.931
O 0.287 0.980 0.626
O 0.655 0.424 0.462
O 0.495 0.215 0.952
O 0.904 0.630 0.617
O 0.531 0.637 0.673
O 0.269 0.366 0.574
O 0.230 0.518 0.083
O 0.601 0.054 0.205
O 0.328 0.774 0.410
O 0.671 0.052 0.502
O 0.608 0.708 0.190
O 0.921 0.174 0.693
O 0.829 0.998 0.973
O 0.528 0.144 0.710
O 0.058 0.754 0.865
O 0.000 0.636 0.313
O 0.246 0.934 0.110
La has 7 to 10 O at 2.35–2.91 Å; Pr has 6 to 9 O at 2.20–2.79 Å (uncounted ones from 2.81); Mo has 4 or 5 O at 1.76–2.02 Å, not counting any longer bonds; O–O contacts of 1.46 Å.
By those neighbours, the La polyhedra share corners and edges with one another and form a three-dimensional network; the Pr polyhedra share corners, edges and faces with one another and form sheets; no two Mo share an anion. All the bonds between cations and anions together form a three-dimensional network.

A calculation below may use another cell or other axes, or relax the structure again.

## Magnetism of La4Pr3Mo4O24, polymorph S111

These runs look for the magnetic ground state. They fix a Hubbard U, try several fillings of the open shells, and go on to compare spin orders where there are any to compare.

Starting structure, polymorph S111, from a relaxation in r²SCAN+rVV10 that didn't meet its tolerances
atoms  volume (Å³ an atom)
35     13.777

Our DFT code, linear response in r²SCAN+U, polymorph S111, in a first state, with U in = Pr 4.0 eV, cell repeated 1×1×1
Crystal: 35 atoms, lattice volume = 482.192 Å³
Pr (atom 32 and its equivalents): n₀ = 2.1831, χ₀ = -0.0637 eV⁻¹, χ = -0.0539 eV⁻¹, U = 2.826 eV
Pr (atom 33 and its equivalents): n₀ = 2.1423, χ₀ = -0.1959 eV⁻¹, χ = -0.0930 eV⁻¹, U = 5.555 eV
Pr (atom 34 and its equivalents): n₀ = 2.0685, χ₀ = -0.4027 eV⁻¹, χ = -0.1177 eV⁻¹, U = 5.964 eV

Our DFT code, linear response in r²SCAN+U, polymorph S111, in the lowest state of the search below, with U in = Pr 4.78 eV, cell repeated 1×1×1
Crystal: 35 atoms, lattice volume = 482.192 Å³
Pr (atom 32 and its equivalents): n₀ = 2.1689, χ₀ = -0.0526 eV⁻¹, χ = -0.0468 eV⁻¹, U = 2.333 eV
Pr (atom 33 and its equivalents): n₀ = 2.1632, χ₀ = -0.1129 eV⁻¹, χ = -0.0751 eV⁻¹, U = 4.389 eV
Pr (atom 34 and its equivalents): n₀ = 2.0828, χ₀ = -0.3256 eV⁻¹, χ = -0.1073 eV⁻¹, U = 6.225 eV

U by element, polymorph S111. The U used comes from the state before the last search, as the mean over that element's sites, and the last column is how far it moves when recalculated in that search's lowest state.
This polymorph's U lies far from those of the other polymorphs and may be wrong, which would also change the cells relaxed with it and their couplings
element  U used (eV)  from             change (eV)
Pr       4.78         linear response  -0.46

Occupation-matrix control in r²SCAN+U, polymorph S111, Pr with 2 electrons: 38 of 38 starts converged, and the lowest 15 end within 1 meV an ion of each other.

above lowest (eV an ion)  gap (eV)  moments (μB)
0.0000                    0.09      O |m| 0.00 to 0.22 Pr |m| 1.70 to 1.91

The routes to the ground state at that U, polymorph S111. Each is named for its start, which the run is free to leave. The fillings tried have the nominal charge's count of electrons, or one within an electron of it. Where none of them beat the state that the search began with, an element's lowest filling is that state's
route                          E (eV)         gap (eV)  moments (μB)
lowest of all                  -79457.93043   0.096     O |m| 0.00 to 0.22 Pr +1.91,+1.79,+1.70
each element's lowest filling  -79457.93042   0.096     O |m| 0.00 to 0.22 Pr +1.91,+1.79,+1.70
Our code's search              -79457.93043   0.095     O |m| 0.00 to 0.22 Pr +1.91,+1.79,+1.70
U-ramping                      not converged            none

Unlike fillings after relaxation of the cell and atoms in r²SCAN+U+D4, polymorph S111. The spin orders are calculated on filling 1
state                      atoms  volume (Å³ an atom)  space group  E (eV)        gap (eV)  moments (μB)
filling 1 (stopped short)  35     13.777               P1           -79460.96932  0.085     O |m| 0.00 to 0.22 Pr +1.91,+1.78,+1.71
filling 2 (stopped short)  35     13.777               P1           -79460.93709  0.148     O |m| 0.00 to 0.22 Pr +1.91,+1.76,+1.72

The primitive cell to which the supercells and wavevectors below refer, and its spins, polymorph S111
a =   6.9892  -0.0007  -0.0054  (Å; length 6.989)
b =   0.0202   7.2650  -0.0092  (Å; length 7.265)
c =   0.4261   3.3149   9.4918  (Å; length 10.063)
element  fractional position   moment (μB)
Pr       0.7422 0.8711 0.7502  +1.91
Pr       0.2172 0.6452 0.6600  +1.78
Pr       0.7255 0.3756 0.7582  +1.71

Collinear spin orders in r²SCAN+U, polymorph S111, with the occupation matrices held (which in tests changed such energies by up to about a third): the lowest 14 of 30, each against parallel spins in its own supercell (rows of the matrix on the primitive cell)
supercell    spins   above parallel (meV a primitive cell)  gap (eV)
100/010/002  uuuddd  0.068                                  0.23
100/011/002  uddduu  9.315                                  0.28
100/020/001  uddduu  9.330                                  0.28
100/010/001  udd     10.431                                 0.23
100/010/002  uddduu  10.491                                 0.23
100/020/001  uuuudd  12.490                                 0.26
100/011/002  uuuddd  15.539                                 0.27
200/010/001  ududud  41.498                                 0.30
101/010/002  ududud  41.510                                 0.30
110/020/001  uudddu  45.605                                 0.26
101/011/002  uudddu  45.608                                 0.26
200/010/001  uudddu  48.798                                 0.29
101/010/002  uudddu  48.808                                 0.29
101/011/002  ududud  53.323                                 0.26

The order that is called the lowest from here on, polymorph S111
uuu in 100/010/001

Our DFT code, HSE06, polymorph S111, the lowest order, run in supercell 100/010/002
Crystal: 70 atoms, lattice volume = 964.385 Å³
Magnetization: 10.0000 μB (288.0000 up, 278.0000 down)
Absolute magnetization: 11.1799 μB (∫|ρ↑−ρ↓|, with the PAW one-centre terms)
E sigma→0 (E₀):  -158620.913781 eV

Our DFT code, HSE06, polymorph S111, a rival (uuuddd in 100/010/002), run in supercell 100/010/002
Crystal: 70 atoms, lattice volume = 964.385 Å³
Magnetization: 0.0000 μB (283.0000 up, 283.0000 down)
Absolute magnetization: 11.1791 μB (∫|ρ↑−ρ↓|, with the PAW one-centre terms)
E sigma→0 (E₀):  -158620.913770 eV

That rival above the lowest order, polymorph S111. It is the closest among the orders that fit one supercell with the lowest, kept their moments before the hybrid and differ from it in the fitted pairs' alignments. The hybrid's difference is rounded to a hundredth of a meV
functional  meV a primitive cell
r²SCAN+U    0.068
HSE06       0.010

Classical Monte Carlo on the fitted couplings, without anisotropy, polymorph S111. Those that aren't determined keep the damped fit's own values. The order parameter m is the root of the spins' share in their strongest wavevector, and the other columns are the largest cell's. χ is from the net moment's mean square with nothing subtracted, so in a cell with a net moment it grows with the cell
T (K)  m, 432 spins  m, 1152 spins  m, 3456 spins  C (k_B a spin)  χ (μB/T a spin)  net moment / saturation  wavevector
9.97   0.702         0.653          0.556          0.90            12.6             0.221                    0 0 0.375
12.3   0.676         0.641          0.481          1.03            32.8             0.400                    0 0 0.375
16.4   0.629         0.595          0.491          1.04            6.84             0.206                    0 0 0.25
20.2   0.710         0.523          0.485          0.78            16.1             0.351                    0 0 0.25
26.8   0.564         0.505          0.456          0.98            4.45             0.211                    0 0 0.125
35.6   0.515         0.404          0.331          1.19            2.39             0.176                    0 0 0.5
47.3   0.413         0.317          0.212          1.13            0.544            0.094                    0 0 0.375
58.5   0.326         0.221          0.146          1.23            0.208            0.064                    0 0 0.25
77     0.252         0.170          0.107          1.10            0.0736           0.044                    0 0 0.25

Peaks in that Monte Carlo, polymorph S111
spins  peak of m's variance (K)  maximum of smoothed C (K)  its height (k_B a spin)
432    7.62                      47.3                       1.17
1152   12.98                     44                         1.26
3456   32.14                     33.2                       1.33
peak of m's variance for 8 sets of couplings drawn from the fit's errors, each cooled through half as many temperatures, 432 spins (K): 17.4, 11.39, 25.48, 21.67, 20.26, 11.27, 12.01, 26.78
their standard deviation (K): 6.28
m at the lowest temperature (2 K), from the smallest cell to the largest: 0.714, 0.707, 0.819
the largest cell's strongest wavevector at the 34 temperatures below the peak: 0 0 0.125 at 21; 0 0 0.375 at 7; 0 0 0.25 at 3; 0 0 0 at 2; others at 1
its highest m there: 0.862

The lowest order after its own relaxation in r²SCAN+U+D4, polymorph S111
state                         atoms  volume (Å³ an atom)  space group  E (eV)        gap (eV)  moments (μB)
lowest order (stopped short)  35     13.777               P1           -79460.96932  0.085     O |m| 0.00 to 0.22 Pr +1.91,+1.78,+1.71



Our DFT code, the run with spin–orbit coupling, polymorph S111. Fully relativistic potentials give this energy a zero of its own.
r²SCAN+U gives a shell that isn't half full too little orbital moment, in an f shell by several times, so its orbital and total moments here are unreliable
Magnetization: |M| = 0.9914 μB,  M = (+0.9913, -0.0110, +0.0007) μB
E sigma→0 (E₀):  -79332.346765 eV
--- Hubbard shell moments (per corrected site; Tr N in electrons; μ in μ_B) ---
  shell 0 (Pr): Tr N=2.1721  μ_S=(-1.9608, +0.0003, -0.0000)  μ_L=(+0.4253, -0.0013, +0.0010)  μ=(-1.5354, -0.0010, +0.0009)
  shell 1 (Pr): Tr N=2.1466  μ_S=(+1.8670, -0.0017, +0.0013)  μ_L=(-0.4189, +0.0230, -0.0079)  μ=(+1.4482, +0.0213, -0.0065)
  shell 2 (Pr): Tr N=2.0735  μ_S=(+1.7802, -0.0009, +0.0002)  μ_L=(-0.3550, +0.0030, -0.0106)  μ=(+1.4251, +0.0021, -0.0103)

On the structure relaxed in HSE06+D4, polymorph S111 (35 atoms, P1, 13.692 Å³ an atom). The gaps are between the points of a coarse k-mesh, and so are upper limits
method and order        E (eV)        gap (eV)  net moment (μB)  moments (μB)
HSE06+D4, lowest order  -79318.49799  2.343     5.0              Pr +1.92,+1.89,+1.06

The lowest order's own cell after that relaxation, and its moments over 0.3 μB, polymorph S111
a =   7.0157   0.0083   0.0036  (Å; length 7.016)
b =   0.0296   7.2053   0.0100  (Å; length 7.205)
c =   0.4441   3.3133   9.4846  (Å; length 10.056)
element  fractional position   moment (μB)
Pr       0.7389 0.8711 0.7535  +1.92
Pr       0.2130 0.6388 0.6580  +1.89
Pr       0.7238 0.3828 0.7526  +1.06

### Limits

An order is the lowest only among the collinear ones that were tried, and on the one state of the open shells that they started from. Any temperature is for classical spins with fitted couplings. For an open f shell that isn't half filled, those leave out the shell's large anisotropy, and the temperature is no prediction.

## Molecular dynamics of La4Pr3Mo4O24, polymorph S111

Classical molecular dynamics in a learned interatomic potential, by velocity Verlet with stochastic rescaling of the velocities and of the cell, which sample the constant-temperature, constant-pressure ensemble. It asks whether the structure survives heat, where it melts, and how its atoms move. The nuclei are classical, which overstates the heat capacity and the expansion of light or stiffly bound atoms near room temperature, and understates their motion. The potential has no explicit electrons or spins. The runs last tens of picoseconds in small boxes, so surviving them shows that nothing happens quickly, and says nothing of slow decomposition.

### The box

Relaxed again in the learned potential, the cell has 35 atoms, with a = 6.989, b = 7.260 and c = 10.070 Å, α = 70.7°, β = 87.4° and γ = 89.8°. Its volume is 13.767 Å³ per atom, 0.1% less than in r²SCAN+rVV10. This is the smallest cell with its shortest edges, and all directions below refer to it.

| Atom | Element | x | y | z |
| --- | --- | --- | --- | --- |
| 1 | O | 0.0815 | 0.3637 | 0.8866 |
| 2 | O | 0.1077 | 0.9553 | 0.5676 |
| 3 | O | 0.8873 | 0.3910 | 0.1643 |
| 4 | O | 0.9847 | 0.0106 | 0.3156 |
| 5 | O | 0.7534 | 0.5442 | 0.9210 |
| 6 | O | 0.3487 | 0.2442 | 0.3590 |
| 7 | O | 0.4872 | 0.8482 | 0.9308 |
| 8 | O | 0.2916 | 0.9779 | 0.6257 |
| 9 | O | 0.6555 | 0.4244 | 0.4615 |
| 10 | O | 0.4971 | 0.2136 | 0.9537 |
| 11 | O | 0.8989 | 0.6302 | 0.6180 |
| 12 | O | 0.5329 | 0.6300 | 0.6733 |
| 13 | O | 0.2654 | 0.3622 | 0.5725 |
| 14 | O | 0.2319 | 0.5193 | 0.0815 |
| 15 | O | 0.6019 | 0.0509 | 0.2056 |
| 16 | O | 0.3269 | 0.7744 | 0.4082 |
| 17 | O | 0.6725 | 0.0521 | 0.5034 |
| 18 | O | 0.6059 | 0.7055 | 0.1902 |
| 19 | O | 0.9199 | 0.1774 | 0.6933 |
| 20 | O | 0.8283 | 0.9948 | 0.9732 |
| 21 | O | 0.5282 | 0.1496 | 0.7099 |
| 22 | O | 0.0575 | 0.7556 | 0.8641 |
| 23 | O | 0.9964 | 0.6380 | 0.3140 |
| 24 | O | 0.2429 | 0.9349 | 0.1092 |
| 25 | Mo | 0.5980 | 0.9484 | 0.0563 |
| 26 | Mo | 0.4720 | 0.2373 | 0.5141 |
| 27 | Mo | 0.0193 | 0.5073 | 0.9982 |
| 28 | Mo | 0.1470 | 0.8438 | 0.2831 |
| 29 | La | 0.9859 | 0.2714 | 0.4383 |
| 30 | La | 0.2144 | 0.0715 | 0.8406 |
| 31 | La | 0.6811 | 0.7797 | 0.4122 |
| 32 | La | 0.5464 | 0.3950 | 0.1228 |
| 33 | Pr | 0.7435 | 0.8684 | 0.7490 |
| 34 | Pr | 0.2136 | 0.6441 | 0.6591 |
| 35 | Pr | 0.7262 | 0.3710 | 0.7625 |

It was repeated 2×2×2 times, which gives 280 atoms and a box 13.7 Å wide at its narrowest. The time step was 2 fs, set by the lightest atom.

### Heating until it flows

Three independent runs began at 100 K and were heated at 20 K/ps at zero pressure, with the cell free to change size and shape. The first run's table has every element. Each row is a mean over 2 ps. An element's order is the projection of its 20 strongest Bragg amplitudes on those of the crystal at rest, Re Σ F(hkl) F₀(hkl)* / Σ |F₀(hkl)|². Vibration lowers it gently, and melting takes it to 0. Its move is the mean squared shift, in Å², of its atoms' mean positions since two rows before. The order counts as lost from where its mean over the atoms stays under 0.25, which sliding layers or turning groups can bring about too. The box flows from where every element's move stays over 1.5 Å².

| T (K) | Enthalpy (meV/atom) | V (Å³/atom) | O order | Mo order | La order | Pr order | Mean order | O move | Mo move | La move | Pr move |
| --- | --- | --- | --- | --- | --- | --- | --- | --- | --- | --- | --- |
| 120 | 0.0 | 13.848 | 0.99 | 0.99 | 0.99 | 1.00 | 0.99 | 0.00 | 0.00 | 0.00 | 0.00 |
| 160 | 9.7 | 13.840 | 0.98 | 0.99 | 0.99 | 1.00 | 0.99 | 0.00 | 0.00 | 0.00 | 0.00 |
| 200 | 17.5 | 13.855 | 0.98 | 0.99 | 0.99 | 0.99 | 0.98 | 0.00 | 0.00 | 0.00 | 0.00 |
| 240 | 29.9 | 13.890 | 0.97 | 0.99 | 0.99 | 0.99 | 0.98 | 0.00 | 0.00 | 0.00 | 0.00 |
| 280 | 38.8 | 13.888 | 0.96 | 0.99 | 0.98 | 0.99 | 0.97 | 0.01 | 0.00 | 0.00 | 0.00 |
| 320 | 50.5 | 13.911 | 0.96 | 0.98 | 0.98 | 0.99 | 0.97 | 0.01 | 0.00 | 0.00 | 0.00 |
| 360 | 59.8 | 13.951 | 0.95 | 0.98 | 0.97 | 0.99 | 0.96 | 0.00 | 0.00 | 0.00 | 0.00 |
| 400 | 70.5 | 13.982 | 0.94 | 0.98 | 0.97 | 0.99 | 0.95 | 0.00 | 0.00 | 0.00 | 0.00 |
| 440 | 84.6 | 13.988 | 0.94 | 0.98 | 0.97 | 0.98 | 0.95 | 0.01 | 0.00 | 0.00 | 0.00 |
| 480 | 92.6 | 13.975 | 0.93 | 0.98 | 0.96 | 0.98 | 0.95 | 0.01 | 0.00 | 0.00 | 0.00 |
| 520 | 107.6 | 14.048 | 0.92 | 0.97 | 0.97 | 0.98 | 0.94 | 0.01 | 0.00 | 0.00 | 0.00 |
| 560 | 112.5 | 14.064 | 0.91 | 0.96 | 0.95 | 0.98 | 0.93 | 0.03 | 0.00 | 0.01 | 0.01 |
| 600 | 122.5 | 14.113 | 0.91 | 0.96 | 0.95 | 0.98 | 0.93 | 0.02 | 0.00 | 0.01 | 0.00 |
| 640 | 141.6 | 14.168 | 0.89 | 0.96 | 0.94 | 0.97 | 0.91 | 0.01 | 0.00 | 0.01 | 0.00 |
| 680 | 145.7 | 14.130 | 0.90 | 0.96 | 0.95 | 0.97 | 0.92 | 0.02 | 0.00 | 0.01 | 0.00 |
| 720 | 164.5 | 14.146 | 0.88 | 0.95 | 0.93 | 0.97 | 0.90 | 0.05 | 0.01 | 0.02 | 0.01 |
| 760 | 168.0 | 14.223 | 0.86 | 0.94 | 0.92 | 0.96 | 0.89 | 0.04 | 0.01 | 0.01 | 0.01 |
| 800 | 177.8 | 14.169 | 0.83 | 0.94 | 0.92 | 0.96 | 0.86 | 0.11 | 0.02 | 0.04 | 0.04 |
| 840 | 199.1 | 14.262 | 0.81 | 0.93 | 0.90 | 0.95 | 0.85 | 0.05 | 0.01 | 0.01 | 0.01 |
| 880 | 208.7 | 14.320 | 0.78 | 0.92 | 0.89 | 0.95 | 0.83 | 0.14 | 0.02 | 0.04 | 0.04 |
| 920 | 211.5 | 14.389 | 0.80 | 0.93 | 0.90 | 0.94 | 0.83 | 0.09 | 0.01 | 0.02 | 0.03 |
| 960 | 226.6 | 14.339 | 0.78 | 0.93 | 0.91 | 0.95 | 0.83 | 0.12 | 0.02 | 0.04 | 0.02 |
| 1000 | 231.7 | 14.301 | 0.76 | 0.92 | 0.89 | 0.94 | 0.81 | 0.14 | 0.02 | 0.03 | 0.02 |
| 1040 | 255.7 | 14.439 | 0.74 | 0.91 | 0.88 | 0.95 | 0.79 | 0.17 | 0.03 | 0.04 | 0.02 |
| 1080 | 261.6 | 14.390 | 0.72 | 0.91 | 0.89 | 0.94 | 0.78 | 0.12 | 0.02 | 0.03 | 0.01 |
| 1120 | 270.3 | 14.371 | 0.73 | 0.91 | 0.89 | 0.94 | 0.78 | 0.05 | 0.01 | 0.02 | 0.01 |
| 1160 | 282.5 | 14.508 | 0.66 | 0.89 | 0.86 | 0.91 | 0.73 | 0.16 | 0.03 | 0.04 | 0.03 |
| 1200 | 295.9 | 14.426 | 0.69 | 0.89 | 0.89 | 0.92 | 0.75 | 0.23 | 0.03 | 0.03 | 0.02 |
| 1240 | 319.2 | 14.696 | 0.59 | 0.84 | 0.86 | 0.90 | 0.68 | 0.56 | 0.12 | 0.07 | 0.05 |
| 1280 | 326.2 | 14.593 | 0.58 | 0.82 | 0.84 | 0.90 | 0.67 | 0.31 | 0.08 | 0.06 | 0.02 |
| 1320 | 345.3 | 14.707 | 0.60 | 0.86 | 0.84 | 0.90 | 0.69 | 0.20 | 0.04 | 0.05 | 0.02 |
| 1360 | 345.3 | 14.524 | 0.62 | 0.86 | 0.84 | 0.90 | 0.70 | 0.21 | 0.05 | 0.05 | 0.02 |
| 1400 | 367.8 | 14.674 | 0.63 | 0.87 | 0.83 | 0.91 | 0.70 | 0.14 | 0.02 | 0.05 | 0.03 |
| 1440 | 367.4 | 14.739 | 0.59 | 0.85 | 0.83 | 0.90 | 0.68 | 0.38 | 0.02 | 0.03 | 0.02 |
| 1480 | 384.2 | 14.641 | 0.57 | 0.84 | 0.84 | 0.89 | 0.66 | 0.36 | 0.05 | 0.06 | 0.04 |
| 1520 | 390.7 | 14.752 | 0.59 | 0.84 | 0.83 | 0.89 | 0.67 | 0.44 | 0.06 | 0.04 | 0.03 |
| 1560 | 426.1 | 14.902 | 0.51 | 0.82 | 0.77 | 0.85 | 0.60 | 0.52 | 0.08 | 0.08 | 0.05 |
| 1600 | 416.8 | 14.728 | 0.54 | 0.81 | 0.78 | 0.87 | 0.63 | 0.82 | 0.09 | 0.08 | 0.04 |
| 1640 | 438.9 | 14.861 | 0.52 | 0.83 | 0.80 | 0.87 | 0.62 | 1.03 | 0.08 | 0.06 | 0.05 |
| 1680 | 444.1 | 15.005 | 0.51 | 0.82 | 0.79 | 0.86 | 0.61 | 1.04 | 0.11 | 0.08 | 0.10 |
| 1720 | 460.2 | 15.059 | 0.49 | 0.80 | 0.77 | 0.84 | 0.59 | 0.79 | 0.06 | 0.06 | 0.07 |
| 1760 | 483.9 | 15.037 | 0.49 | 0.81 | 0.78 | 0.86 | 0.59 | 0.93 | 0.11 | 0.12 | 0.09 |
| 1800 | 473.2 | 15.056 | 0.44 | 0.76 | 0.73 | 0.84 | 0.54 | 1.74 | 0.24 | 0.20 | 0.13 |
| 1840 | 506.2 | 15.295 | 0.43 | 0.78 | 0.73 | 0.82 | 0.54 | 1.17 | 0.11 | 0.19 | 0.08 |
| 1880 | 534.0 | 15.322 | 0.44 | 0.77 | 0.72 | 0.84 | 0.54 | 1.14 | 0.13 | 0.14 | 0.09 |
| 1920 | 532.5 | 15.236 | 0.40 | 0.74 | 0.70 | 0.81 | 0.51 | 1.85 | 0.12 | 0.13 | 0.10 |
| 1960 | 545.0 | 15.614 | 0.38 | 0.70 | 0.69 | 0.81 | 0.49 | 2.10 | 0.18 | 0.16 | 0.12 |
| 2000 | 578.0 | 15.652 | 0.32 | 0.65 | 0.63 | 0.74 | 0.43 | 2.11 | 0.25 | 0.20 | 0.33 |
| 2040 | 607.4 | 16.017 | 0.28 | 0.57 | 0.56 | 0.69 | 0.38 | 3.24 | 0.39 | 0.47 | 0.35 |
| 2080 | 663.3 | 16.542 | 0.17 | 0.42 | 0.37 | 0.57 | 0.25 | 4.04 | 0.84 | 1.49 | 0.75 |
| 2120 | 686.3 | 16.913 | 0.04 | 0.27 | 0.27 | 0.43 | 0.13 | 4.89 | 1.28 | 2.96 | 1.75 |
| 2160 | 711.0 | 17.301 | 0.04 | 0.17 | 0.24 | 0.34 | 0.10 | 5.79 | 1.72 | 2.21 | 1.80 |
| 2200 | 737.3 | 17.868 | 0.02 | 0.11 | 0.07 | 0.18 | 0.05 | 7.04 | 3.58 | 4.18 | 2.89 |
| 2240 | 745.8 | 17.779 | -0.01 | 0.04 | 0.01 | 0.10 | 0.01 | 8.81 | 4.01 | 5.66 | 4.31 |
| 2280 | 736.7 | 18.063 | -0.01 | 0.01 | 0.00 | 0.07 | 0.00 | 9.50 | 4.55 | 5.46 | 5.65 |
| 2320 | 780.4 | 17.843 | 0.00 | -0.02 | -0.01 | 0.02 | 0.00 | 10.66 | 6.03 | 6.48 | 5.24 |
| 2360 | 768.3 | 18.100 | 0.01 | 0.00 | -0.02 | 0.03 | 0.01 | 10.41 | 4.32 | 7.70 | 4.85 |

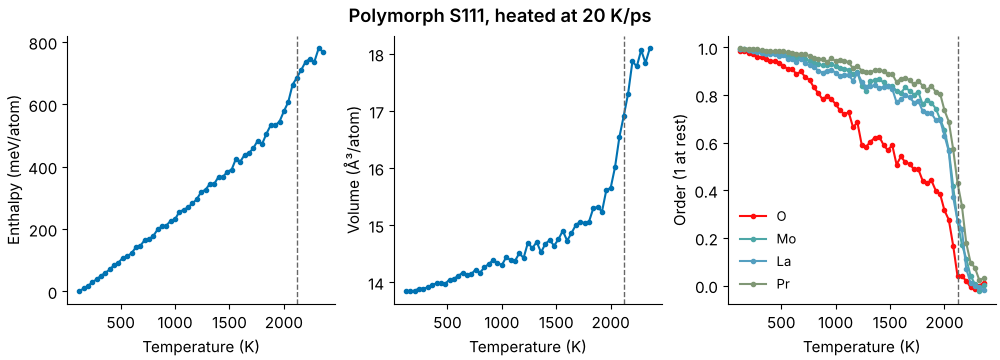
The enthalpy (from the first point), volume and each element's order as polymorph S111 is heated at 20 K/ps in the learned potential. The dashed line, at 2120 K, is where the order's mean over the atoms falls under 0.25 for good.

Heated at 20 K/ps, the crystal lost its order at about 2120 K, and all its atoms flowed from about 2160 K. A perfect crystal with no surface superheats at this rate, so it would melt below where it flowed.

Another run, with the order's mean over the atoms, and the least move among the elements:

| T (K) | Enthalpy (meV/atom) | V (Å³/atom) | Mean order | Move |
| --- | --- | --- | --- | --- |
| 120 | 0.0 | 13.827 | 0.99 | 0.00 |
| 160 | 10.6 | 13.833 | 0.98 | 0.00 |
| 200 | 20.7 | 13.865 | 0.98 | 0.00 |
| 240 | 30.3 | 13.892 | 0.98 | 0.00 |
| 280 | 42.0 | 13.900 | 0.97 | 0.00 |
| 320 | 50.9 | 13.920 | 0.97 | 0.00 |
| 360 | 62.1 | 13.942 | 0.97 | 0.00 |
| 400 | 74.2 | 13.966 | 0.96 | 0.00 |
| 440 | 83.5 | 13.992 | 0.96 | 0.00 |
| 480 | 96.0 | 14.034 | 0.95 | 0.00 |
| 520 | 104.8 | 14.039 | 0.94 | 0.00 |
| 560 | 118.7 | 14.081 | 0.95 | 0.00 |
| 600 | 129.6 | 14.077 | 0.93 | 0.00 |
| 640 | 144.5 | 14.121 | 0.92 | 0.00 |
| 680 | 153.0 | 14.137 | 0.91 | 0.00 |
| 720 | 153.9 | 14.134 | 0.91 | 0.00 |
| 760 | 166.7 | 14.156 | 0.92 | 0.00 |
| 800 | 172.3 | 14.212 | 0.89 | 0.00 |
| 840 | 190.0 | 14.242 | 0.87 | 0.01 |
| 880 | 201.2 | 14.252 | 0.85 | 0.01 |
| 920 | 219.1 | 14.344 | 0.83 | 0.01 |
| 960 | 225.3 | 14.290 | 0.83 | 0.00 |
| 1000 | 241.5 | 14.331 | 0.82 | 0.01 |
| 1040 | 250.2 | 14.378 | 0.82 | 0.01 |
| 1080 | 261.0 | 14.376 | 0.82 | 0.01 |
| 1120 | 273.0 | 14.391 | 0.83 | 0.02 |
| 1160 | 289.3 | 14.504 | 0.80 | 0.01 |
| 1200 | 294.0 | 14.429 | 0.80 | 0.02 |
| 1240 | 310.7 | 14.581 | 0.79 | 0.01 |
| 1280 | 311.5 | 14.465 | 0.76 | 0.02 |
| 1320 | 324.9 | 14.587 | 0.72 | 0.03 |
| 1360 | 341.5 | 14.579 | 0.74 | 0.02 |
| 1400 | 365.2 | 14.593 | 0.74 | 0.04 |
| 1440 | 376.3 | 14.751 | 0.70 | 0.03 |
| 1480 | 398.7 | 14.751 | 0.63 | 0.03 |
| 1520 | 422.7 | 14.997 | 0.62 | 0.05 |
| 1560 | 429.4 | 14.877 | 0.63 | 0.04 |
| 1600 | 438.6 | 15.008 | 0.59 | 0.08 |
| 1640 | 435.3 | 14.974 | 0.63 | 0.08 |
| 1680 | 454.7 | 15.074 | 0.61 | 0.08 |
| 1720 | 449.6 | 14.965 | 0.65 | 0.05 |
| 1760 | 481.6 | 15.101 | 0.65 | 0.03 |
| 1800 | 486.5 | 15.007 | 0.60 | 0.05 |
| 1840 | 487.6 | 14.986 | 0.63 | 0.04 |
| 1880 | 522.6 | 15.139 | 0.54 | 0.09 |
| 1920 | 554.5 | 15.391 | 0.52 | 0.08 |
| 1960 | 573.6 | 15.639 | 0.42 | 0.16 |
| 2000 | 576.8 | 15.474 | 0.40 | 0.20 |
| 2040 | 592.4 | 15.691 | 0.36 | 0.17 |
| 2080 | 609.5 | 15.867 | 0.31 | 0.60 |
| 2120 | 628.2 | 15.944 | 0.24 | 0.42 |
| 2160 | 642.2 | 16.002 | 0.18 | 0.89 |
| 2200 | 697.5 | 17.012 | 0.06 | 2.01 |
| 2240 | 736.6 | 17.764 | 0.03 | 2.89 |
| 2280 | 765.3 | 17.504 | 0.02 | 4.01 |
| 2320 | 763.5 | 17.544 | 0.02 | 3.29 |
| 2360 | 771.0 | 17.864 | -0.01 | 4.23 |

Another run, with the order's mean over the atoms, and the least move among the elements:

| T (K) | Enthalpy (meV/atom) | V (Å³/atom) | Mean order | Move |
| --- | --- | --- | --- | --- |
| 120 | 0.0 | 13.824 | 0.99 | 0.00 |
| 160 | 10.6 | 13.849 | 0.98 | 0.00 |
| 200 | 18.2 | 13.868 | 0.98 | 0.00 |
| 240 | 31.8 | 13.879 | 0.97 | 0.00 |
| 280 | 40.5 | 13.902 | 0.97 | 0.00 |
| 320 | 52.4 | 13.956 | 0.97 | 0.00 |
| 360 | 61.3 | 14.008 | 0.96 | 0.00 |
| 400 | 73.6 | 13.974 | 0.96 | 0.00 |
| 440 | 86.1 | 14.016 | 0.95 | 0.00 |
| 480 | 89.2 | 13.938 | 0.95 | 0.00 |
| 520 | 110.1 | 14.065 | 0.94 | 0.00 |
| 560 | 113.4 | 14.090 | 0.94 | 0.00 |
| 600 | 120.2 | 14.089 | 0.93 | 0.00 |
| 640 | 140.0 | 14.130 | 0.93 | 0.00 |
| 680 | 148.0 | 14.190 | 0.92 | 0.00 |
| 720 | 160.9 | 14.215 | 0.89 | 0.00 |
| 760 | 179.8 | 14.236 | 0.87 | 0.00 |
| 800 | 176.3 | 14.271 | 0.87 | 0.01 |
| 840 | 195.6 | 14.257 | 0.87 | 0.00 |
| 880 | 207.6 | 14.329 | 0.87 | 0.01 |
| 920 | 210.1 | 14.318 | 0.85 | 0.01 |
| 960 | 230.2 | 14.387 | 0.81 | 0.02 |
| 1000 | 243.0 | 14.362 | 0.77 | 0.01 |
| 1040 | 253.7 | 14.378 | 0.76 | 0.02 |
| 1080 | 261.0 | 14.484 | 0.76 | 0.02 |
| 1120 | 264.4 | 14.448 | 0.77 | 0.03 |
| 1160 | 279.4 | 14.461 | 0.76 | 0.02 |
| 1200 | 296.7 | 14.487 | 0.75 | 0.01 |
| 1240 | 314.9 | 14.573 | 0.76 | 0.04 |
| 1280 | 325.6 | 14.645 | 0.72 | 0.03 |
| 1320 | 325.4 | 14.563 | 0.75 | 0.02 |
| 1360 | 343.6 | 14.622 | 0.71 | 0.02 |
| 1400 | 344.3 | 14.643 | 0.71 | 0.03 |
| 1440 | 352.0 | 14.601 | 0.72 | 0.01 |
| 1480 | 395.9 | 14.803 | 0.68 | 0.04 |
| 1520 | 414.5 | 14.892 | 0.66 | 0.03 |
| 1560 | 417.7 | 14.855 | 0.62 | 0.05 |
| 1600 | 420.1 | 14.891 | 0.67 | 0.06 |
| 1640 | 435.6 | 14.797 | 0.67 | 0.04 |
| 1680 | 459.5 | 14.989 | 0.62 | 0.04 |
| 1720 | 470.8 | 15.077 | 0.59 | 0.09 |
| 1760 | 500.4 | 14.983 | 0.53 | 0.13 |
| 1800 | 522.6 | 15.337 | 0.48 | 0.12 |
| 1840 | 521.6 | 15.366 | 0.49 | 0.16 |
| 1880 | 533.4 | 15.294 | 0.53 | 0.18 |
| 1920 | 517.1 | 15.259 | 0.58 | 0.11 |
| 1960 | 553.4 | 15.335 | 0.55 | 0.10 |
| 2000 | 560.5 | 15.474 | 0.49 | 0.09 |
| 2040 | 600.4 | 15.678 | 0.44 | 0.17 |
| 2080 | 625.9 | 15.769 | 0.34 | 0.34 |
| 2120 | 657.7 | 16.400 | 0.22 | 0.93 |
| 2160 | 684.1 | 16.927 | 0.15 | 1.41 |
| 2200 | 707.0 | 16.776 | 0.07 | 2.20 |
| 2240 | 753.5 | 17.159 | 0.04 | 2.98 |
| 2280 | 736.8 | 18.066 | 0.00 | 4.52 |
| 2320 | 788.7 | 18.428 | 0.02 | 4.23 |
| 2360 | 807.2 | 17.803 | 0.00 | 4.47 |
| 2400 | 779.6 | 17.931 | 0.00 | 5.13 |

Read in the same way, the runs give:

| Run | Order lost (K) | Flows (K) |
| --- | --- | --- |
| 1 | 2120 | 2160 |
| 2 | 2120 | 2200 |
| 3 | 2120 | 2200 |

Over 3 independent heating runs the order was lost at 2120 ± 20 K. That error is the runs' scatter, and leaves out the potential's own. It is the standard error of the mean, or half the step between rows if that is larger.

### The crystal beside its own melt

A second copy of the box was melted, and cooled to 1520 K. That melt and the crystal were each followed there for 8 ps at zero pressure. The enthalpy is from the crystal at rest. Errors are from five blocks, and are doubled, since blocks so short are correlated.

|  | Enthalpy (meV/atom) | V (Å³/atom) |
| --- | --- | --- |
| Crystal | 433.9 ± 11.7 | 14.866 ± 0.048 |
| Melt | 529.6 ± 11.8 | 17.113 ± 0.235 |

So the heat of melting at that temperature is 529.6 − 433.9 = 96 ± 17 meV per atom, and the volume changes by 17.113/14.866 − 1 = 15%. A melt that is thick at that temperature may not have had time to settle, which those errors leave out.

A surface takes away the barrier to melting, so such a melt was stacked on a slab of the crystal 38.9 Å thick, cut across the c axis where that leaves the least dipole. That gave 840 atoms, 62.1 Å long, with two interfaces of 212 Å². Copies settled for 4 ps at each temperature and then ran for 40 ps at zero pressure. Melting takes up heat and freezing gives it out, so the enthalpy shows which side grows. The table has it in meV per atom, from the mean of each run's first three values.

| Time (ps) | 1230 K | 1390 K | 1540 K | 1690 K | 1850 K | 2000 K |
| --- | --- | --- | --- | --- | --- | --- |
| 1 | -0.6 | 0.6 | -2.5 | 0.8 | -9.4 | 3.4 |
| 3 | 5.3 | 5.4 | -1.3 | -2.9 | 0.1 | -5.0 |
| 5 | -4.6 | -6.0 | 3.8 | 2.0 | 9.3 | 1.6 |
| 7 | -3.6 | -5.4 | -6.1 | -8.1 | 5.1 | 18.1 |
| 9 | -4.9 | -6.1 | -5.8 | -1.2 | 0.9 | 23.0 |
| 11 | -11.8 | -2.4 | -10.3 | -0.8 | 12.6 | 23.4 |
| 13 | -8.0 | -5.3 | -1.1 | 2.6 | 9.4 | 25.6 |
| 15 | -16.3 | -9.0 | -1.4 | -6.6 | 14.7 | 27.6 |
| 17 | -13.1 | -6.3 | -1.8 | 8.1 | 7.4 | 26.0 |
| 19 | -10.7 | -9.3 | 1.0 | -3.1 | 10.9 | 38.4 |
| 21 | -17.6 | -2.3 | -7.6 | -9.4 | 3.9 | 38.1 |
| 23 | -17.7 | -13.1 | 0.7 | 1.8 | 5.2 | 35.1 |
| 25 | -19.0 | -14.8 | -10.5 | -5.5 | 6.4 | 43.6 |
| 27 | -16.0 | -14.6 | -2.2 | 12.7 | 14.5 | 23.9 |
| 29 | -18.1 | -14.3 | 1.5 | 8.9 | 23.0 | 18.0 |
| 31 | -16.9 | -11.5 | -8.5 | 5.9 | 28.0 | 39.3 |
| 33 | -17.2 | -14.4 | -15.9 | -3.8 | 18.2 | 27.1 |
| 35 | -19.7 | -1.4 | -7.4 | 1.4 | 23.3 | 20.1 |
| 37 | -12.5 | -6.9 | -2.8 | 14.4 | 25.9 | 37.9 |
| 39 | -11.9 | -5.2 | 2.1 | 15.5 | 35.7 | 35.4 |

The mean of the last three values, over the heat of melting of 96 meV per atom, is the run's rise, which is about the share of the box that melted between those times. It misses what melted sooner, so it can be small in a hot run whose slab has gone. Its error is from the scatter between successive values, taken 1.6 times since they are correlated. The table also gives the share of each element's atoms in the slab that ended within 1.5 Å of where they began, and the share of the melt's atoms within 0.7 Å of the crystal's lattice, carried on beyond its faces, at the start and at the end. A run melts if its rise is over 6% and over twice its error. If instead no element kept 30% of its places, its slab counts as gone, by melting while it settled, provided that a colder run melted. Otherwise it has only left its places, as sliding would do too. It grows if half the melt ends on the lattice, or if the enthalpy fell by 6% and the share on the lattice rose by 10 points, since a cold melt also gives out heat by relaxing.

| T (K) | Rise (%) | O kept (%) | Mo kept (%) | La kept (%) | Pr kept (%) | Melt on the lattice (%) | Verdict |
| --- | --- | --- | --- | --- | --- | --- | --- |
| 1230 | -15 ± 4 | 72 | 98 | 95 | 100 | 7 to 9 | steady |
| 1390 | -5 ± 5 | 61 | 98 | 97 | 100 | 7 to 5 | steady |
| 1540 | -3 ± 6 | 41 | 83 | 86 | 96 | 4 to 5 | steady |
| 1690 | 11 ± 9 | 12 | 59 | 69 | 69 | 6 to 4 | steady |
| 1850 | 30 ± 6 | 6 | 42 | 41 | 62 | 4 to 5 | melts |
| 2000 | 33 ± 10 | 0 | 0 | 6 | 2 | 4 to 2 | melts |

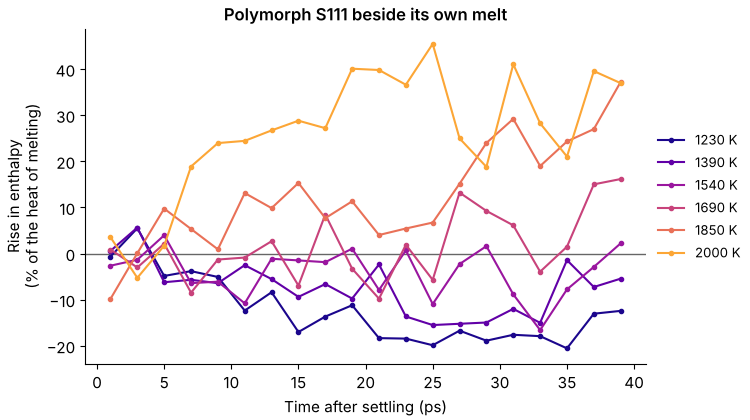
The enthalpy of a box of polymorph S111 and its melt against time, at 6 temperatures, from each run's start and as a share of the heat of melting. A rising line is melting, and a falling one is growth or a relaxing melt. A level line is a slab that neither melts nor grows, or one that has already gone.

Beside its own melt it melted from 1850 K, and at 1690 K did not clearly melt in 40 ps. It was never seen to grow, so the melting point may be well below 1850 K, and below runs in which the slab stood. A complex crystal grows far more slowly than it melts, and a slab this thin can melt a little below the bulk. This is melting to a liquid of the same composition, and a real sample may first split into other compounds, which takes longer than any of these runs.

### Runs at fixed temperatures

Independent runs began from the crystal at rest. Each settled for 10 ps and was measured for 20 ps at zero pressure, and then ran for 20 ps in its mean cell with a weak thermostat, so that the vibrations are undisturbed. The temperatures were chosen from the runs above. The enthalpy is measured from the crystal at rest, and errors are from five blocks.

| T set (K) | T found (K) | Enthalpy (meV/atom) | V (Å³/atom) | a (Å) | b (Å) | c (Å) | α (°) | β (°) | γ (°) |
| --- | --- | --- | --- | --- | --- | --- | --- | --- | --- |
| 300 | 306 | 78.0 ± 0.9 | 13.927 ± 0.006 | 7.011 ± 0.011 | 7.285 ± 0.007 | 10.129 ± 0.006 | 70.58 ± 0.10 | 87.52 ± 0.06 | 89.82 ± 0.03 |
| 600 | 599 | 157.6 ± 2.0 | 14.107 ± 0.008 | 7.064 ± 0.009 | 7.302 ± 0.011 | 10.220 ± 0.012 | 69.69 ± 0.16 | 87.32 ± 0.11 | 89.76 ± 0.10 |
| 925 | 930 | 250.3 ± 2.1 | 14.333 ± 0.014 | 7.088 ± 0.021 | 7.345 ± 0.020 | 10.327 ± 0.020 | 69.07 ± 0.20 | 87.78 ± 0.18 | 89.69 ± 0.15 |
| 1250 | 1246 | 343.9 ± 3.4 | 14.595 ± 0.028 | 7.097 ± 0.015 | 7.422 ± 0.007 | 10.402 ± 0.013 | 68.97 ± 0.10 | 87.57 ± 0.14 | 89.52 ± 0.33 |
| 1550 | 1570 | 443.4 ± 2.9 | 14.777 ± 0.023 | 7.142 ± 0.013 | 7.431 ± 0.015 | 10.427 ± 0.014 | 69.50 ± 0.23 | 86.72 ± 0.19 | 89.75 ± 0.25 |

A run that is still changing shows a drift. These are successive tenths of each measured stretch, as the enthalpy in meV per atom and V in Å³ per atom.

| Tenth | 300 K | 600 K | 925 K | 1250 K | 1550 K |
| --- | --- | --- | --- | --- | --- |
| 1 | 79.1, 13.957 | 159.7, 14.129 | 246.7, 14.376 | 350.8, 14.644 | 458.1, 14.813 |
| 2 | 79.5, 13.919 | 163.1, 14.118 | 251.4, 14.338 | 350.5, 14.583 | 444.7, 14.850 |
| 3 | 77.9, 13.890 | 165.9, 14.119 | 254.6, 14.324 | 355.7, 14.676 | 435.9, 14.764 |
| 4 | 78.2, 13.928 | 158.3, 14.136 | 258.8, 14.301 | 343.6, 14.665 | 437.1, 14.677 |
| 5 | 81.9, 13.948 | 150.0, 14.088 | 254.7, 14.329 | 329.9, 14.525 | 439.1, 14.722 |
| 6 | 78.9, 13.927 | 157.4, 14.092 | 252.5, 14.363 | 333.3, 14.504 | 439.6, 14.721 |
| 7 | 74.0, 13.920 | 156.5, 14.074 | 242.3, 14.332 | 339.6, 14.657 | 449.2, 14.822 |
| 8 | 76.5, 13.909 | 160.3, 14.128 | 251.6, 14.389 | 350.4, 14.590 | 449.6, 14.782 |
| 9 | 75.6, 13.918 | 152.4, 14.106 | 248.8, 14.296 | 348.6, 14.561 | 430.7, 14.844 |
| 10 | 78.2, 13.956 | 152.0, 14.084 | 241.7, 14.286 | 336.3, 14.543 | 450.3, 14.778 |

Straight lines were put through the runs at 300, 600 and 925 K. They take the two coldest runs, and further ones for as long as the framework stands, no element diffuses and the relaxed frame stays within 3 meV per atom of the coldest's (below). A line's slope is Σ (T − T̄) y / Σ (T − T̄)², where T is the temperature found and Σ (T − T̄)² = 194929 K². With y = ln V, the volume's expansion is 8.987/194929 = 46 ± 2 × 10⁻⁶/K. The same for a, b and c gives 17 ± 5, 13 ± 5 and 31 ± 3 × 10⁻⁶/K. With y the enthalpy in meV, the heat capacity is 53853/194929 = 0.2763 meV/K per atom, or 3.21 ± 0.04 k. The errors are from the blocks' errors, or from the points' scatter about the line where that is larger. These are means over that range with classical nuclei, and a classical harmonic crystal has exactly 3 k.

### Whether it survives

The last frame of each run was relaxed at 0 K, cell and all. A crystal that only vibrated returns to its starting energy, one that gathered defects ends above it, and an end below it is a lower structure or distortion that this box can hold. The framework counts as standing if the order's mean over the atoms is over 0.2 and some element's is over 0.3.

| T (K) | O order | Mo order | La order | Pr order | Mean order | Relaxed energy (meV/atom) | Relaxed V (Å³/atom) | Atoms off their sites |
| --- | --- | --- | --- | --- | --- | --- | --- | --- |
| 300 | 0.96 | 0.98 | 0.98 | 0.99 | 0.97 | -2.6 | 13.781 | 0 |
| 600 | 0.85 | 0.95 | 0.94 | 0.97 | 0.88 | -2.2 | 13.813 | 11 O |
| 925 | 0.71 | 0.91 | 0.89 | 0.94 | 0.77 | -1.6 | 13.860 | 30 O, 1 La |
| 1250 | 0.67 | 0.89 | 0.85 | 0.92 | 0.74 | 9.1 | 13.954 | 30 O, 1 Mo, 1 La |
| 1550 | 0.59 | 0.87 | 0.83 | 0.90 | 0.68 | 2.6 | 13.865 | 21 O |

The framework stood for 50 ps at 300, 600, 925, 1250 and 1550 K. That from 300 K ended 2.6 meV per atom below the starting structure, with every atom near a starting site, and 600 and 925 K gave a lower state too. That from 1250 K ended 9.1 meV per atom above the starting structure, with 32 atoms more than 0.7 Å from any starting site of their element, and 1550 K gave a higher state too. O diffused through the standing framework at 1550 K, with D = 2.7 × 10⁻⁶ cm²/s at 1550 K. O changed place at 1250 K without travelling far, whether by hops, by groups that turn or by a part that slid.

### Thermal motion

The atoms' paths were followed over the last 40 ps of each run.

The mean squared displacement of O, in Å²:

| Time (ps) | 300 K | 600 K | 925 K | 1250 K | 1550 K |
| --- | --- | --- | --- | --- | --- |
| 0.05 | 0.044 | 0.091 | 0.144 | 0.198 | 0.255 |
| 0.10 | 0.060 | 0.129 | 0.211 | 0.303 | 0.409 |
| 0.15 | 0.067 | 0.147 | 0.248 | 0.366 | 0.510 |
| 0.25 | 0.066 | 0.155 | 0.268 | 0.415 | 0.601 |
| 0.45 | 0.059 | 0.149 | 0.271 | 0.451 | 0.698 |
| 0.75 | 0.061 | 0.156 | 0.279 | 0.480 | 0.782 |
| 1.35 | 0.060 | 0.161 | 0.290 | 0.537 | 0.935 |
| 2.30 | 0.061 | 0.167 | 0.298 | 0.587 | 1.113 |
| 4.00 | 0.064 | 0.173 | 0.324 | 0.646 | 1.408 |
| 6.00 | 0.063 | 0.176 | 0.344 | 0.731 | 1.721 |
| 8.00 | 0.065 | 0.181 | 0.370 | 0.797 | 2.068 |
| 10.00 | 0.065 | 0.183 | 0.406 | 0.863 | 2.374 |
| 12.00 | 0.067 | 0.189 | 0.415 | 0.931 | 2.686 |
| 14.00 | 0.067 | 0.184 | 0.432 | 0.981 | 3.075 |
| 16.00 | 0.066 | 0.180 | 0.458 | 1.065 | 3.377 |

The mean squared displacement of Mo, in Å²:

| Time (ps) | 300 K | 600 K | 925 K | 1250 K | 1550 K |
| --- | --- | --- | --- | --- | --- |
| 0.05 | 0.012 | 0.024 | 0.037 | 0.051 | 0.065 |
| 0.10 | 0.028 | 0.055 | 0.088 | 0.122 | 0.156 |
| 0.15 | 0.036 | 0.073 | 0.119 | 0.171 | 0.221 |
| 0.25 | 0.038 | 0.078 | 0.131 | 0.199 | 0.264 |
| 0.45 | 0.030 | 0.069 | 0.118 | 0.194 | 0.273 |
| 0.75 | 0.030 | 0.070 | 0.116 | 0.186 | 0.269 |
| 1.35 | 0.030 | 0.069 | 0.118 | 0.193 | 0.283 |
| 2.30 | 0.029 | 0.071 | 0.117 | 0.199 | 0.293 |
| 4.00 | 0.032 | 0.071 | 0.122 | 0.198 | 0.301 |
| 6.00 | 0.030 | 0.070 | 0.125 | 0.198 | 0.317 |
| 8.00 | 0.030 | 0.073 | 0.125 | 0.219 | 0.304 |
| 10.00 | 0.031 | 0.067 | 0.132 | 0.221 | 0.318 |
| 12.00 | 0.031 | 0.074 | 0.130 | 0.211 | 0.315 |
| 14.00 | 0.030 | 0.073 | 0.133 | 0.206 | 0.344 |
| 16.00 | 0.031 | 0.067 | 0.132 | 0.216 | 0.309 |

The mean squared displacement of La, in Å²:

| Time (ps) | 300 K | 600 K | 925 K | 1250 K | 1550 K |
| --- | --- | --- | --- | --- | --- |
| 0.05 | 0.012 | 0.024 | 0.037 | 0.051 | 0.064 |
| 0.10 | 0.034 | 0.068 | 0.107 | 0.150 | 0.190 |
| 0.15 | 0.048 | 0.097 | 0.157 | 0.230 | 0.295 |
| 0.25 | 0.050 | 0.107 | 0.181 | 0.285 | 0.378 |
| 0.45 | 0.039 | 0.094 | 0.163 | 0.270 | 0.378 |
| 0.75 | 0.039 | 0.096 | 0.161 | 0.266 | 0.374 |
| 1.35 | 0.039 | 0.094 | 0.162 | 0.271 | 0.387 |
| 2.30 | 0.039 | 0.098 | 0.162 | 0.280 | 0.406 |
| 4.00 | 0.041 | 0.100 | 0.168 | 0.281 | 0.412 |
| 6.00 | 0.041 | 0.097 | 0.169 | 0.283 | 0.427 |
| 8.00 | 0.040 | 0.102 | 0.171 | 0.276 | 0.436 |
| 10.00 | 0.038 | 0.094 | 0.179 | 0.302 | 0.438 |
| 12.00 | 0.043 | 0.091 | 0.173 | 0.289 | 0.402 |
| 14.00 | 0.040 | 0.098 | 0.181 | 0.284 | 0.462 |
| 16.00 | 0.041 | 0.097 | 0.183 | 0.300 | 0.420 |

The mean squared displacement of Pr, in Å²:

| Time (ps) | 300 K | 600 K | 925 K | 1250 K | 1550 K |
| --- | --- | --- | --- | --- | --- |
| 0.05 | 0.012 | 0.023 | 0.035 | 0.048 | 0.061 |
| 0.10 | 0.031 | 0.060 | 0.095 | 0.131 | 0.171 |
| 0.15 | 0.041 | 0.081 | 0.131 | 0.188 | 0.253 |
| 0.25 | 0.039 | 0.081 | 0.140 | 0.214 | 0.309 |
| 0.45 | 0.032 | 0.071 | 0.121 | 0.190 | 0.289 |
| 0.75 | 0.033 | 0.071 | 0.121 | 0.195 | 0.295 |
| 1.35 | 0.032 | 0.073 | 0.122 | 0.199 | 0.302 |
| 2.30 | 0.032 | 0.077 | 0.121 | 0.200 | 0.305 |
| 4.00 | 0.032 | 0.075 | 0.126 | 0.208 | 0.318 |
| 6.00 | 0.032 | 0.075 | 0.137 | 0.209 | 0.335 |
| 8.00 | 0.032 | 0.075 | 0.133 | 0.206 | 0.311 |
| 10.00 | 0.033 | 0.072 | 0.137 | 0.214 | 0.321 |
| 12.00 | 0.035 | 0.072 | 0.146 | 0.204 | 0.324 |
| 14.00 | 0.034 | 0.066 | 0.132 | 0.217 | 0.333 |
| 16.00 | 0.035 | 0.077 | 0.139 | 0.228 | 0.327 |

U is the variance of an atom's position along one direction, for the atoms that kept to one site, with their mean position over each picosecond within 1 Å of it, and B = 8π²U is the thermal factor that diffraction would measure. Their errors are from the scatter among copies of one site, and from how far the run was off its temperature, and are doubled, since the copies don't move independently. The counts and the furthest move compare an atom's mean position in the last picosecond with that in the first, so they leave out vibration and fast turning. D is a sixth of the slope of the mean squared displacement, between a tenth and four tenths of the run. It is resolved if it's over three times its error, from resampling the atoms, and ten atoms went beyond 2 Å, or if it's over twice its error and five went beyond 6 Å. The element then diffuses if two went beyond 6 Å, and otherwise D is an upper limit. Short of that, it changes place if any atom went beyond 2 Å, and strays if over a quarter of its atoms didn't keep to one site. Otherwise it vibrates, off its site if half its atoms ended over 0.5 Å from any.

| T (K) | Element | Atoms | Kept one site | Median from a site (Å) | U (Å²) | B (Å²) | Over 2 Å | Over 6 Å | Furthest (Å) | D (cm²/s) | Verdict |
| --- | --- | --- | --- | --- | --- | --- | --- | --- | --- | --- | --- |
| 300 | O | 192 | 192 | 0.05 | 0.0108 ± 0.0005 | 0.86 ± 0.04 | 0 | 0 | 0.4 | not resolved | vibrates |
| 300 | Mo | 32 | 32 | 0.03 | 0.0051 ± 0.0002 | 0.40 ± 0.02 | 0 | 0 | 0.1 | not resolved | vibrates |
| 300 | La | 32 | 32 | 0.03 | 0.0067 ± 0.0003 | 0.53 ± 0.02 | 0 | 0 | 0.1 | not resolved | vibrates |
| 300 | Pr | 24 | 24 | 0.05 | 0.0056 ± 0.0003 | 0.44 ± 0.02 | 0 | 0 | 0.1 | not resolved | vibrates |
| 600 | O | 192 | 182 | 0.13 | 0.0259 ± 0.0008 | 2.05 ± 0.06 | 0 | 0 | 1.7 | not resolved | vibrates |
| 600 | Mo | 32 | 32 | 0.10 | 0.0120 ± 0.0006 | 0.95 ± 0.05 | 0 | 0 | 0.3 | not resolved | vibrates |
| 600 | La | 32 | 32 | 0.10 | 0.0166 ± 0.0011 | 1.31 ± 0.09 | 0 | 0 | 0.4 | not resolved | vibrates |
| 600 | Pr | 24 | 24 | 0.11 | 0.0127 ± 0.0006 | 1.00 ± 0.05 | 0 | 0 | 0.2 | not resolved | vibrates |
| 925 | O | 192 | 150 | 0.26 | 0.0443 ± 0.0016 | 3.50 ± 0.13 | 5 | 0 | 2.9 | not resolved | changes place |
| 925 | Mo | 32 | 32 | 0.17 | 0.0215 ± 0.0010 | 1.70 ± 0.08 | 0 | 0 | 0.3 | not resolved | vibrates |
| 925 | La | 32 | 32 | 0.19 | 0.0295 ± 0.0012 | 2.33 ± 0.09 | 0 | 0 | 0.5 | not resolved | vibrates |
| 925 | Pr | 24 | 24 | 0.17 | 0.0226 ± 0.0016 | 1.79 ± 0.13 | 0 | 0 | 0.5 | not resolved | vibrates |
| 1250 | O | 192 | 117 | 0.28 | 0.0699 ± 0.0019 | 5.52 ± 0.15 | 21 | 0 | 3.8 | at most 5.63e-7 ± 9.82e-8 | changes place |
| 1250 | Mo | 32 | 32 | 0.16 | 0.0347 ± 0.0014 | 2.74 ± 0.11 | 0 | 0 | 0.4 | not resolved | vibrates |
| 1250 | La | 32 | 32 | 0.19 | 0.0485 ± 0.0016 | 3.83 ± 0.12 | 0 | 0 | 0.6 | not resolved | vibrates |
| 1250 | Pr | 24 | 24 | 0.19 | 0.0365 ± 0.0018 | 2.88 ± 0.14 | 0 | 0 | 0.5 | not resolved | vibrates |
| 1550 | O | 192 | 57 | 0.27 | 0.1000 ± 0.0045 | 7.90 ± 0.35 | 72 | 3 | 6.8 | 2.75e-6 ± 4.11e-7 | diffuses |
| 1550 | Mo | 32 | 32 | 0.19 | 0.0505 ± 0.0025 | 3.99 ± 0.20 | 0 | 0 | 0.5 | not resolved | vibrates |
| 1550 | La | 32 | 32 | 0.21 | 0.0705 ± 0.0031 | 5.57 ± 0.24 | 0 | 0 | 0.7 | not resolved | vibrates |
| 1550 | Pr | 24 | 24 | 0.22 | 0.0535 ± 0.0031 | 4.22 ± 0.25 | 0 | 0 | 0.5 | not resolved | vibrates |

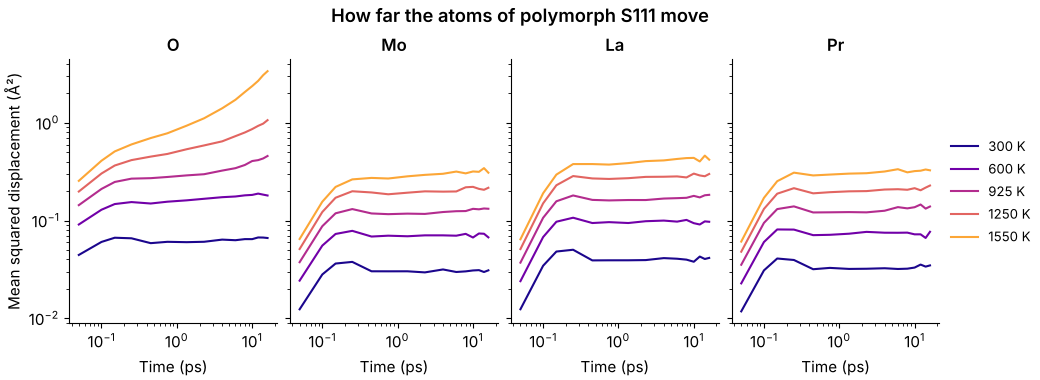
Each element's mean squared displacement against time in polymorph S111, with no defects put in. A level line is bounded motion, such as vibration or a group's turning, and one that keeps rising is hopping, diffusion or the sliding of layers or chains.

### Radial distributions

g(r) is the density of one element's atoms at a distance r from another's, over their mean density. It was gathered in the mean cell in steps of 0.05 Å, and is printed in steps of 0.1 Å from the first that isn't empty.

At 300 K:

| r (Å) | O–O | O–Mo | O–La | O–Pr | Mo–Mo | Mo–La | Mo–Pr | La–La | La–Pr | Pr–Pr |
| --- | --- | --- | --- | --- | --- | --- | --- | --- | --- | --- |
| 1.35 | 0.02 | 0 | 0 | 0 | 0 | 0 | 0 | 0 | 0 | 0 |
| 1.45 | 0.46 | 0 | 0 | 0 | 0 | 0 | 0 | 0 | 0 | 0 |
| 1.55 | 0.14 | 0 | 0 | 0 | 0 | 0 | 0 | 0 | 0 | 0 |
| 1.65 | 0 | 0.10 | 0 | 0 | 0 | 0 | 0 | 0 | 0 | 0 |
| 1.75 | 0 | 9.15 | 0 | 0 | 0 | 0 | 0 | 0 | 0 | 0 |
| 1.85 | 0 | 8.59 | 0 | 0 | 0 | 0 | 0 | 0 | 0 | 0 |
| 1.95 | 0 | 3.37 | 0 | 0.16 | 0 | 0 | 0 | 0 | 0 | 0 |
| 2.05 | 0 | 1.31 | 0 | 0.79 | 0 | 0 | 0 | 0 | 0 | 0 |
| 2.15 | 0 | 0.42 | 0 | 1.08 | 0 | 0 | 0 | 0 | 0 | 0 |
| 2.25 | 0.01 | 0.42 | 0.38 | 2.57 | 0 | 0 | 0 | 0 | 0 | 0 |
| 2.35 | 0.10 | 0.19 | 2.68 | 4.45 | 0 | 0 | 0 | 0 | 0 | 0 |
| 2.45 | 0.43 | 0.19 | 5.77 | 5.29 | 0 | 0 | 0 | 0 | 0 | 0 |
| 2.55 | 1.53 | 0.18 | 5.64 | 3.16 | 0 | 0 | 0 | 0 | 0 | 0 |
| 2.65 | 2.10 | 0.13 | 3.63 | 1.87 | 0 | 0 | 0 | 0 | 0 | 0 |
| 2.75 | 2.33 | 0.05 | 1.81 | 1.27 | 0 | 0 | 0 | 0 | 0 | 0 |
| 2.85 | 2.59 | 0.02 | 0.98 | 0.96 | 0 | 0 | 0 | 0 | 0 | 0 |
| 2.95 | 2.47 | 0.02 | 0.51 | 0.75 | 0 | 0 | 0 | 0 | 0 | 0 |
| 3.05 | 1.90 | 0.10 | 0.34 | 0.45 | 0 | 0 | 0 | 0 | 0 | 0 |
| 3.15 | 1.47 | 0.26 | 0.33 | 0.31 | 0 | 0 | 0 | 0 | 0 | 0 |
| 3.25 | 1.12 | 0.35 | 0.36 | 0.17 | 0 | 0.06 | 0.08 | 0 | 0 | 0 |
| 3.35 | 0.92 | 0.44 | 0.30 | 0.19 | 0 | 1.57 | 1.19 | 0 | 0 | 0.04 |
| 3.45 | 0.77 | 0.52 | 0.19 | 0.14 | 0 | 5.80 | 5.40 | 0 | 0.01 | 0.56 |
| 3.55 | 0.60 | 0.72 | 0.16 | 0.15 | 0.13 | 5.54 | 8.41 | 0 | 0.14 | 3.44 |
| 3.65 | 0.63 | 0.94 | 0.19 | 0.14 | 0.82 | 2.66 | 4.51 | 0 | 0.97 | 5.58 |
| 3.75 | 0.66 | 1.18 | 0.34 | 0.33 | 1.41 | 1.72 | 0.88 | 0 | 3.12 | 4.20 |
| 3.85 | 0.64 | 1.35 | 0.47 | 0.66 | 0.86 | 1.71 | 0.12 | 0 | 5.73 | 5.21 |
| 3.95 | 0.62 | 1.49 | 0.62 | 1.05 | 0.20 | 3.71 | 0.36 | 0.11 | 6.15 | 4.16 |
| 4.05 | 0.63 | 1.58 | 0.74 | 1.54 | 0.01 | 4.68 | 0.87 | 0.68 | 4.53 | 3.00 |
| 4.15 | 0.67 | 1.64 | 0.75 | 1.51 | 0.01 | 3.41 | 0.63 | 2.43 | 2.88 | 3.02 |
| 4.25 | 0.71 | 1.45 | 0.90 | 1.14 | 0.13 | 1.98 | 0.11 | 3.11 | 2.18 | 2.23 |
| 4.35 | 0.79 | 1.30 | 1.05 | 0.82 | 0.92 | 0.61 | 0.33 | 2.54 | 1.53 | 1.70 |
| 4.45 | 0.90 | 1.44 | 1.20 | 0.68 | 2.29 | 0.14 | 0.88 | 1.59 | 1.46 | 0.69 |
| 4.55 | 1.07 | 1.39 | 1.46 | 0.74 | 2.57 | 0.40 | 0.37 | 1.58 | 0.99 | 0.18 |
| 4.65 | 1.18 | 1.21 | 1.64 | 1.01 | 1.32 | 0.77 | 0.02 | 1.30 | 1.10 | 0.01 |
| 4.75 | 1.19 | 0.95 | 1.56 | 1.31 | 1.83 | 0.75 | 0.01 | 1.74 | 0.49 | 0 |
| 4.85 | 1.16 | 0.86 | 1.51 | 1.56 | 3.22 | 0.67 | 0 | 1.78 | 0.07 | 0 |
| 4.95 | 1.08 | 0.78 | 1.39 | 1.50 | 2.19 | 0.38 | 0 | 1.32 | 0.10 | 0 |
| 5.05 | 1.03 | 0.59 | 1.37 | 1.13 | 0.71 | 0.14 | 0 | 0.69 | 0.35 | 0 |
| 5.15 | 1.08 | 0.48 | 1.35 | 1.04 | 0.50 | 0.05 | 0.01 | 0.31 | 0.43 | 0 |
| 5.25 | 1.15 | 0.44 | 1.16 | 1.16 | 1.04 | 0.01 | 0.07 | 0.43 | 0.23 | 0 |
| 5.35 | 1.21 | 0.51 | 1.02 | 1.01 | 1.20 | 0.01 | 0.25 | 0.47 | 0.07 | 0 |
| 5.45 | 1.24 | 0.65 | 0.89 | 0.90 | 0.75 | 0.07 | 0.52 | 0.40 | 0.02 | 0 |
| 5.55 | 1.18 | 0.74 | 0.89 | 1.02 | 0.81 | 0.29 | 0.84 | 0.21 | 0 | 0 |
| 5.65 | 1.05 | 0.96 | 0.79 | 1.23 | 1.39 | 0.55 | 1.19 | 0.07 | 0 | 0 |
| 5.75 | 1.00 | 1.27 | 0.79 | 1.25 | 1.56 | 0.68 | 1.30 | 0.02 | 0 | 0 |
| 5.85 | 0.92 | 1.57 | 0.73 | 1.11 | 0.85 | 0.92 | 1.40 | 0.16 | 0 | 0 |
| 5.95 | 0.89 | 1.59 | 0.77 | 0.99 | 0.66 | 1.02 | 1.76 | 0.61 | 0 | 0 |

At 600 K:

| r (Å) | O–O | O–Mo | O–La | O–Pr | Mo–Mo | Mo–La | Mo–Pr | La–La | La–Pr | Pr–Pr |
| --- | --- | --- | --- | --- | --- | --- | --- | --- | --- | --- |
| 1.35 | 0.04 | 0 | 0 | 0 | 0 | 0 | 0 | 0 | 0 | 0 |
| 1.45 | 0.37 | 0 | 0 | 0 | 0 | 0 | 0 | 0 | 0 | 0 |
| 1.55 | 0.20 | 0 | 0 | 0 | 0 | 0 | 0 | 0 | 0 | 0 |
| 1.65 | 0.01 | 0.55 | 0 | 0 | 0 | 0 | 0 | 0 | 0 | 0 |
| 1.75 | 0 | 9.12 | 0 | 0 | 0 | 0 | 0 | 0 | 0 | 0 |
| 1.85 | 0 | 8.06 | 0 | 0.02 | 0 | 0 | 0 | 0 | 0 | 0 |
| 1.95 | 0 | 3.45 | 0 | 0.17 | 0 | 0 | 0 | 0 | 0 | 0 |
| 2.05 | 0 | 1.31 | 0 | 0.71 | 0 | 0 | 0 | 0 | 0 | 0 |
| 2.15 | 0.01 | 0.57 | 0.07 | 1.49 | 0 | 0 | 0 | 0 | 0 | 0 |
| 2.25 | 0.02 | 0.35 | 0.81 | 2.85 | 0 | 0 | 0 | 0 | 0 | 0 |
| 2.35 | 0.14 | 0.25 | 2.98 | 4.49 | 0 | 0 | 0 | 0 | 0 | 0 |
| 2.45 | 0.60 | 0.18 | 5.00 | 4.31 | 0 | 0 | 0 | 0 | 0 | 0 |
| 2.55 | 1.43 | 0.15 | 4.85 | 3.15 | 0 | 0 | 0 | 0 | 0 | 0 |
| 2.65 | 2.07 | 0.12 | 3.38 | 2.10 | 0 | 0 | 0 | 0 | 0 | 0 |
| 2.75 | 2.29 | 0.09 | 2.11 | 1.30 | 0 | 0 | 0 | 0 | 0 | 0 |
| 2.85 | 2.43 | 0.07 | 1.29 | 0.87 | 0 | 0 | 0 | 0 | 0 | 0 |
| 2.95 | 2.26 | 0.07 | 0.83 | 0.65 | 0 | 0 | 0 | 0 | 0 | 0 |
| 3.05 | 1.85 | 0.11 | 0.51 | 0.44 | 0 | 0 | 0 | 0 | 0 | 0 |
| 3.15 | 1.47 | 0.21 | 0.39 | 0.32 | 0 | 0.01 | 0.02 | 0 | 0 | 0 |
| 3.25 | 1.17 | 0.31 | 0.31 | 0.24 | 0 | 0.32 | 0.28 | 0 | 0 | 0 |
| 3.35 | 0.95 | 0.43 | 0.25 | 0.22 | 0.02 | 1.98 | 2.09 | 0 | 0 | 0.25 |
| 3.45 | 0.78 | 0.59 | 0.20 | 0.22 | 0.07 | 4.41 | 4.61 | 0 | 0.03 | 1.44 |
| 3.55 | 0.71 | 0.73 | 0.21 | 0.22 | 0.32 | 4.87 | 6.07 | 0 | 0.38 | 3.13 |
| 3.65 | 0.72 | 0.92 | 0.20 | 0.31 | 0.51 | 3.34 | 4.65 | 0 | 1.28 | 4.40 |
| 3.75 | 0.76 | 1.16 | 0.31 | 0.45 | 1.00 | 2.24 | 2.08 | 0.03 | 2.98 | 4.61 |
| 3.85 | 0.67 | 1.28 | 0.42 | 0.66 | 0.85 | 2.14 | 0.79 | 0.12 | 4.72 | 4.17 |
| 3.95 | 0.65 | 1.39 | 0.55 | 1.01 | 0.48 | 3.25 | 0.66 | 0.36 | 5.58 | 3.42 |
| 4.05 | 0.63 | 1.54 | 0.67 | 1.32 | 0.17 | 4.24 | 0.65 | 0.86 | 4.55 | 3.29 |
| 4.15 | 0.66 | 1.65 | 0.77 | 1.24 | 0.14 | 3.51 | 0.55 | 1.95 | 3.30 | 3.51 |
| 4.25 | 0.70 | 1.58 | 0.92 | 1.18 | 0.28 | 2.10 | 0.25 | 2.43 | 2.64 | 2.53 |
| 4.35 | 0.76 | 1.46 | 1.09 | 0.93 | 0.78 | 0.93 | 0.37 | 2.26 | 1.84 | 1.94 |
| 4.45 | 0.90 | 1.33 | 1.27 | 0.84 | 1.54 | 0.48 | 0.48 | 1.85 | 1.35 | 0.89 |
| 4.55 | 1.03 | 1.25 | 1.39 | 0.89 | 2.17 | 0.46 | 0.42 | 1.59 | 1.17 | 0.39 |
| 4.65 | 1.11 | 1.14 | 1.50 | 1.04 | 2.35 | 0.60 | 0.21 | 1.48 | 0.90 | 0.11 |
| 4.75 | 1.12 | 0.99 | 1.58 | 1.27 | 2.57 | 0.72 | 0.07 | 1.71 | 0.62 | 0.03 |
| 4.85 | 1.11 | 0.90 | 1.53 | 1.41 | 2.32 | 0.58 | 0.01 | 1.51 | 0.23 | 0.01 |
| 4.95 | 1.10 | 0.76 | 1.44 | 1.35 | 1.72 | 0.34 | 0 | 1.28 | 0.17 | 0 |
| 5.05 | 1.08 | 0.64 | 1.34 | 1.19 | 1.11 | 0.23 | 0.01 | 1.03 | 0.20 | 0 |
| 5.15 | 1.10 | 0.57 | 1.28 | 1.15 | 0.76 | 0.12 | 0.02 | 0.74 | 0.26 | 0 |
| 5.25 | 1.15 | 0.52 | 1.16 | 1.06 | 0.80 | 0.06 | 0.07 | 0.50 | 0.23 | 0 |
| 5.35 | 1.20 | 0.52 | 1.07 | 1.04 | 0.97 | 0.05 | 0.25 | 0.42 | 0.18 | 0 |
| 5.45 | 1.21 | 0.60 | 0.95 | 0.96 | 1.10 | 0.12 | 0.48 | 0.31 | 0.09 | 0 |
| 5.55 | 1.16 | 0.79 | 0.86 | 1.04 | 1.03 | 0.28 | 0.83 | 0.18 | 0.05 | 0 |
| 5.65 | 1.11 | 0.99 | 0.83 | 1.06 | 1.32 | 0.49 | 1.06 | 0.14 | 0 | 0 |
| 5.75 | 1.03 | 1.27 | 0.79 | 1.11 | 1.24 | 0.71 | 1.24 | 0.11 | 0 | 0 |
| 5.85 | 0.94 | 1.47 | 0.77 | 1.11 | 1.02 | 0.79 | 1.18 | 0.24 | 0 | 0 |
| 5.95 | 0.92 | 1.55 | 0.86 | 1.10 | 0.83 | 0.89 | 1.44 | 0.58 | 0.03 | 0.02 |

At 925 K:

| r (Å) | O–O | O–Mo | O–La | O–Pr | Mo–Mo | Mo–La | Mo–Pr | La–La | La–Pr | Pr–Pr |
| --- | --- | --- | --- | --- | --- | --- | --- | --- | --- | --- |
| 1.35 | 0.04 | 0 | 0 | 0 | 0 | 0 | 0 | 0 | 0 | 0 |
| 1.45 | 0.32 | 0 | 0 | 0 | 0 | 0 | 0 | 0 | 0 | 0 |
| 1.55 | 0.21 | 0 | 0 | 0 | 0 | 0 | 0 | 0 | 0 | 0 |
| 1.65 | 0.05 | 1.07 | 0 | 0 | 0 | 0 | 0 | 0 | 0 | 0 |
| 1.75 | 0 | 9.00 | 0 | 0 | 0 | 0 | 0 | 0 | 0 | 0 |
| 1.85 | 0 | 7.58 | 0 | 0.02 | 0 | 0 | 0 | 0 | 0 | 0 |
| 1.95 | 0 | 3.32 | 0 | 0.24 | 0 | 0 | 0 | 0 | 0 | 0 |
| 2.05 | 0 | 1.44 | 0.01 | 0.74 | 0 | 0 | 0 | 0 | 0 | 0 |
| 2.15 | 0 | 0.75 | 0.26 | 1.67 | 0 | 0 | 0 | 0 | 0 | 0 |
| 2.25 | 0.03 | 0.39 | 1.13 | 3.19 | 0 | 0 | 0 | 0 | 0 | 0 |
| 2.35 | 0.20 | 0.22 | 2.83 | 4.13 | 0 | 0 | 0 | 0 | 0 | 0 |
| 2.45 | 0.66 | 0.18 | 4.42 | 3.99 | 0 | 0 | 0 | 0 | 0 | 0 |
| 2.55 | 1.39 | 0.14 | 4.23 | 2.94 | 0 | 0 | 0 | 0 | 0 | 0 |
| 2.65 | 1.93 | 0.12 | 3.45 | 1.95 | 0 | 0 | 0 | 0 | 0 | 0 |
| 2.75 | 2.25 | 0.10 | 2.24 | 1.29 | 0 | 0 | 0 | 0 | 0 | 0 |
| 2.85 | 2.30 | 0.09 | 1.48 | 0.85 | 0 | 0 | 0 | 0 | 0 | 0 |
| 2.95 | 2.12 | 0.13 | 0.96 | 0.61 | 0 | 0 | 0 | 0 | 0 | 0 |
| 3.05 | 1.77 | 0.15 | 0.62 | 0.45 | 0 | 0 | 0 | 0 | 0 | 0 |
| 3.15 | 1.48 | 0.22 | 0.45 | 0.38 | 0 | 0.06 | 0.11 | 0 | 0 | 0.02 |
| 3.25 | 1.21 | 0.28 | 0.36 | 0.32 | 0.05 | 0.39 | 0.70 | 0 | 0.01 | 0.31 |
| 3.35 | 0.99 | 0.40 | 0.30 | 0.34 | 0.10 | 1.84 | 2.01 | 0 | 0.04 | 1.02 |
| 3.45 | 0.90 | 0.56 | 0.29 | 0.35 | 0.09 | 3.79 | 3.48 | 0 | 0.30 | 2.20 |
| 3.55 | 0.84 | 0.73 | 0.27 | 0.38 | 0.28 | 4.37 | 4.59 | 0.01 | 0.81 | 3.38 |
| 3.65 | 0.81 | 0.90 | 0.32 | 0.40 | 0.40 | 3.38 | 3.76 | 0.01 | 1.51 | 3.14 |
| 3.75 | 0.77 | 1.10 | 0.36 | 0.53 | 0.65 | 2.73 | 2.92 | 0.17 | 2.72 | 2.95 |
| 3.85 | 0.72 | 1.26 | 0.38 | 0.69 | 0.56 | 2.59 | 1.76 | 0.43 | 4.03 | 3.67 |
| 3.95 | 0.69 | 1.47 | 0.52 | 0.88 | 0.64 | 3.04 | 1.20 | 0.89 | 4.50 | 3.37 |
| 4.05 | 0.64 | 1.49 | 0.66 | 0.99 | 0.46 | 3.60 | 0.77 | 1.19 | 4.12 | 3.49 |
| 4.15 | 0.65 | 1.60 | 0.78 | 1.09 | 0.49 | 3.35 | 0.71 | 1.89 | 3.55 | 3.56 |
| 4.25 | 0.69 | 1.56 | 0.90 | 1.10 | 0.56 | 2.39 | 0.52 | 2.12 | 2.86 | 3.19 |
| 4.35 | 0.79 | 1.46 | 1.07 | 1.06 | 0.95 | 1.43 | 0.39 | 1.87 | 2.29 | 2.02 |
| 4.45 | 0.87 | 1.37 | 1.14 | 1.03 | 1.65 | 0.97 | 0.34 | 1.68 | 1.64 | 1.27 |
| 4.55 | 0.96 | 1.31 | 1.29 | 1.08 | 2.14 | 0.66 | 0.35 | 1.54 | 1.12 | 0.61 |
| 4.65 | 1.02 | 1.12 | 1.40 | 1.13 | 2.48 | 0.60 | 0.27 | 1.15 | 0.86 | 0.23 |
| 4.75 | 1.06 | 1.09 | 1.46 | 1.18 | 2.34 | 0.46 | 0.12 | 1.32 | 0.69 | 0.04 |
| 4.85 | 1.09 | 0.88 | 1.47 | 1.29 | 2.04 | 0.46 | 0.06 | 1.33 | 0.42 | 0.01 |
| 4.95 | 1.11 | 0.78 | 1.44 | 1.21 | 1.55 | 0.33 | 0.04 | 1.22 | 0.28 | 0 |
| 5.05 | 1.10 | 0.70 | 1.38 | 1.16 | 1.00 | 0.23 | 0.02 | 1.18 | 0.20 | 0 |
| 5.15 | 1.12 | 0.60 | 1.32 | 1.18 | 0.95 | 0.18 | 0.04 | 1.03 | 0.24 | 0 |
| 5.25 | 1.15 | 0.56 | 1.18 | 1.11 | 0.94 | 0.18 | 0.17 | 0.67 | 0.21 | 0 |
| 5.35 | 1.16 | 0.58 | 1.08 | 1.06 | 0.92 | 0.17 | 0.30 | 0.42 | 0.17 | 0 |
| 5.45 | 1.19 | 0.65 | 0.96 | 1.02 | 0.92 | 0.24 | 0.44 | 0.30 | 0.13 | 0 |
| 5.55 | 1.15 | 0.77 | 0.87 | 1.00 | 0.98 | 0.36 | 0.74 | 0.21 | 0.11 | 0 |
| 5.65 | 1.13 | 0.96 | 0.87 | 1.00 | 1.18 | 0.48 | 0.87 | 0.18 | 0.07 | 0 |
| 5.75 | 1.09 | 1.12 | 0.86 | 1.05 | 1.19 | 0.62 | 1.06 | 0.21 | 0.06 | 0.01 |
| 5.85 | 1.01 | 1.26 | 0.89 | 1.00 | 1.15 | 0.59 | 1.20 | 0.26 | 0.11 | 0 |
| 5.95 | 0.95 | 1.38 | 0.92 | 0.99 | 1.06 | 0.74 | 1.41 | 0.39 | 0.17 | 0.02 |

At 1250 K:

| r (Å) | O–O | O–Mo | O–La | O–Pr | Mo–Mo | Mo–La | Mo–Pr | La–La | La–Pr | Pr–Pr |
| --- | --- | --- | --- | --- | --- | --- | --- | --- | --- | --- |
| 1.25 | 0.01 | 0 | 0 | 0 | 0 | 0 | 0 | 0 | 0 | 0 |
| 1.35 | 0.11 | 0 | 0 | 0 | 0 | 0 | 0 | 0 | 0 | 0 |
| 1.45 | 0.30 | 0 | 0 | 0 | 0 | 0 | 0 | 0 | 0 | 0 |
| 1.55 | 0.19 | 0.01 | 0 | 0 | 0 | 0 | 0 | 0 | 0 | 0 |
| 1.65 | 0.04 | 1.40 | 0 | 0 | 0 | 0 | 0 | 0 | 0 | 0 |
| 1.75 | 0 | 8.46 | 0 | 0 | 0 | 0 | 0 | 0 | 0 | 0 |
| 1.85 | 0 | 7.51 | 0 | 0.05 | 0 | 0 | 0 | 0 | 0 | 0 |
| 1.95 | 0 | 3.63 | 0 | 0.29 | 0 | 0 | 0 | 0 | 0 | 0 |
| 2.05 | 0 | 1.57 | 0.06 | 0.91 | 0 | 0 | 0 | 0 | 0 | 0 |
| 2.15 | 0.01 | 0.84 | 0.41 | 1.73 | 0 | 0 | 0 | 0 | 0 | 0 |
| 2.25 | 0.07 | 0.41 | 1.45 | 3.16 | 0 | 0 | 0 | 0 | 0 | 0 |
| 2.35 | 0.27 | 0.24 | 2.96 | 3.98 | 0 | 0 | 0 | 0 | 0 | 0 |
| 2.45 | 0.72 | 0.18 | 3.78 | 3.63 | 0 | 0 | 0 | 0 | 0 | 0 |
| 2.55 | 1.32 | 0.15 | 3.85 | 2.78 | 0 | 0 | 0 | 0 | 0 | 0 |
| 2.65 | 1.92 | 0.13 | 3.11 | 2.00 | 0 | 0 | 0 | 0 | 0 | 0 |
| 2.75 | 2.16 | 0.12 | 2.31 | 1.43 | 0 | 0 | 0 | 0 | 0 | 0 |
| 2.85 | 2.22 | 0.10 | 1.53 | 0.95 | 0 | 0 | 0 | 0 | 0 | 0 |
| 2.95 | 2.04 | 0.11 | 1.06 | 0.71 | 0 | 0 | 0 | 0 | 0 | 0 |
| 3.05 | 1.73 | 0.18 | 0.75 | 0.59 | 0.03 | 0.01 | 0.03 | 0 | 0 | 0 |
| 3.15 | 1.49 | 0.19 | 0.55 | 0.46 | 0.04 | 0.10 | 0.18 | 0 | 0 | 0.02 |
| 3.25 | 1.20 | 0.31 | 0.46 | 0.35 | 0.06 | 0.83 | 0.76 | 0 | 0 | 0.21 |
| 3.35 | 1.03 | 0.40 | 0.39 | 0.37 | 0.05 | 1.97 | 2.06 | 0 | 0.06 | 0.70 |
| 3.45 | 0.93 | 0.56 | 0.33 | 0.37 | 0.15 | 3.26 | 3.37 | 0 | 0.18 | 1.48 |
| 3.55 | 0.85 | 0.71 | 0.32 | 0.42 | 0.28 | 3.69 | 4.10 | 0.01 | 0.75 | 2.50 |
| 3.65 | 0.83 | 0.86 | 0.33 | 0.42 | 0.40 | 3.40 | 3.78 | 0.11 | 1.68 | 3.23 |
| 3.75 | 0.81 | 1.02 | 0.38 | 0.53 | 0.59 | 2.92 | 2.75 | 0.22 | 2.94 | 3.81 |
| 3.85 | 0.74 | 1.22 | 0.43 | 0.64 | 0.57 | 2.84 | 1.91 | 0.56 | 3.72 | 3.54 |
| 3.95 | 0.70 | 1.29 | 0.53 | 0.81 | 0.73 | 3.24 | 1.36 | 0.80 | 3.95 | 3.87 |
| 4.05 | 0.67 | 1.44 | 0.65 | 0.96 | 0.49 | 3.24 | 0.95 | 1.08 | 4.09 | 3.71 |
| 4.15 | 0.66 | 1.51 | 0.77 | 1.02 | 0.46 | 2.99 | 0.72 | 1.41 | 3.36 | 3.64 |
| 4.25 | 0.72 | 1.51 | 0.90 | 1.13 | 0.62 | 2.45 | 0.61 | 1.55 | 2.81 | 2.84 |
| 4.35 | 0.77 | 1.50 | 0.98 | 1.10 | 0.90 | 1.61 | 0.51 | 1.64 | 2.25 | 2.28 |
| 4.45 | 0.84 | 1.35 | 1.12 | 1.09 | 1.38 | 1.18 | 0.36 | 1.70 | 1.77 | 1.42 |
| 4.55 | 0.94 | 1.31 | 1.22 | 1.03 | 1.70 | 0.80 | 0.28 | 1.71 | 1.51 | 0.69 |
| 4.65 | 1.01 | 1.20 | 1.40 | 1.12 | 2.10 | 0.64 | 0.23 | 1.70 | 1.02 | 0.36 |
| 4.75 | 1.03 | 1.09 | 1.46 | 1.14 | 2.12 | 0.53 | 0.15 | 1.54 | 0.81 | 0.14 |
| 4.85 | 1.08 | 1.00 | 1.48 | 1.18 | 1.93 | 0.45 | 0.13 | 1.32 | 0.47 | 0.04 |
| 4.95 | 1.10 | 0.88 | 1.44 | 1.17 | 1.69 | 0.30 | 0.07 | 1.12 | 0.39 | 0.02 |
| 5.05 | 1.12 | 0.74 | 1.40 | 1.16 | 1.42 | 0.35 | 0.08 | 1.06 | 0.30 | 0.03 |
| 5.15 | 1.12 | 0.65 | 1.31 | 1.15 | 1.13 | 0.25 | 0.10 | 0.88 | 0.24 | 0 |
| 5.25 | 1.13 | 0.58 | 1.17 | 1.09 | 1.00 | 0.21 | 0.16 | 0.68 | 0.23 | 0 |
| 5.35 | 1.16 | 0.61 | 1.11 | 1.02 | 1.03 | 0.21 | 0.29 | 0.57 | 0.15 | 0 |
| 5.45 | 1.16 | 0.68 | 0.99 | 1.04 | 1.12 | 0.25 | 0.56 | 0.46 | 0.16 | 0 |
| 5.55 | 1.14 | 0.81 | 0.94 | 1.00 | 1.07 | 0.32 | 0.68 | 0.45 | 0.11 | 0 |
| 5.65 | 1.14 | 0.95 | 0.90 | 0.98 | 1.01 | 0.42 | 0.77 | 0.27 | 0.07 | 0 |
| 5.75 | 1.09 | 1.08 | 0.86 | 1.02 | 1.12 | 0.56 | 0.94 | 0.38 | 0.09 | 0 |
| 5.85 | 1.04 | 1.24 | 0.87 | 1.04 | 1.17 | 0.63 | 1.06 | 0.35 | 0.10 | 0.02 |
| 5.95 | 0.97 | 1.32 | 0.85 | 1.03 | 1.08 | 0.72 | 1.25 | 0.48 | 0.19 | 0.02 |

At 1550 K:

| r (Å) | O–O | O–Mo | O–La | O–Pr | Mo–Mo | Mo–La | Mo–Pr | La–La | La–Pr | Pr–Pr |
| --- | --- | --- | --- | --- | --- | --- | --- | --- | --- | --- |
| 1.25 | 0.01 | 0 | 0 | 0 | 0 | 0 | 0 | 0 | 0 | 0 |
| 1.35 | 0.12 | 0 | 0 | 0 | 0 | 0 | 0 | 0 | 0 | 0 |
| 1.45 | 0.27 | 0 | 0 | 0 | 0 | 0 | 0 | 0 | 0 | 0 |
| 1.55 | 0.21 | 0.03 | 0 | 0 | 0 | 0 | 0 | 0 | 0 | 0 |
| 1.65 | 0.08 | 1.69 | 0 | 0 | 0 | 0 | 0 | 0 | 0 | 0 |
| 1.75 | 0.02 | 7.98 | 0 | 0 | 0 | 0 | 0 | 0 | 0 | 0 |
| 1.85 | 0 | 7.59 | 0 | 0.10 | 0 | 0 | 0 | 0 | 0 | 0 |
| 1.95 | 0 | 3.70 | 0.01 | 0.22 | 0 | 0 | 0 | 0 | 0 | 0 |
| 2.05 | 0 | 1.69 | 0.11 | 0.87 | 0 | 0 | 0 | 0 | 0 | 0 |
| 2.15 | 0.02 | 0.83 | 0.62 | 1.83 | 0 | 0 | 0 | 0 | 0 | 0 |
| 2.25 | 0.11 | 0.41 | 1.71 | 2.90 | 0 | 0 | 0 | 0 | 0 | 0 |
| 2.35 | 0.34 | 0.29 | 3.17 | 3.64 | 0 | 0 | 0 | 0 | 0 | 0 |
| 2.45 | 0.80 | 0.18 | 3.56 | 3.33 | 0 | 0 | 0 | 0 | 0 | 0 |
| 2.55 | 1.40 | 0.17 | 3.42 | 2.84 | 0 | 0 | 0 | 0 | 0 | 0 |
| 2.65 | 1.83 | 0.15 | 2.79 | 2.06 | 0 | 0 | 0 | 0 | 0 | 0 |
| 2.75 | 2.07 | 0.10 | 2.10 | 1.51 | 0 | 0 | 0 | 0 | 0 | 0 |
| 2.85 | 2.04 | 0.12 | 1.48 | 1.12 | 0 | 0 | 0 | 0 | 0 | 0 |
| 2.95 | 1.83 | 0.14 | 1.08 | 0.93 | 0 | 0 | 0.03 | 0 | 0 | 0 |
| 3.05 | 1.70 | 0.20 | 0.82 | 0.65 | 0 | 0.03 | 0.05 | 0 | 0 | 0.02 |
| 3.15 | 1.45 | 0.20 | 0.59 | 0.55 | 0 | 0.25 | 0.27 | 0 | 0.01 | 0.14 |
| 3.25 | 1.24 | 0.33 | 0.51 | 0.44 | 0.09 | 0.90 | 1.22 | 0 | 0.03 | 0.45 |
| 3.35 | 1.09 | 0.44 | 0.48 | 0.44 | 0.14 | 1.78 | 2.15 | 0.01 | 0.08 | 1.20 |
| 3.45 | 0.97 | 0.54 | 0.37 | 0.41 | 0.13 | 2.72 | 3.03 | 0.01 | 0.42 | 1.67 |
| 3.55 | 0.90 | 0.65 | 0.40 | 0.42 | 0.34 | 3.44 | 3.39 | 0.04 | 0.80 | 2.21 |
| 3.65 | 0.87 | 0.91 | 0.39 | 0.52 | 0.33 | 3.49 | 3.36 | 0.10 | 1.54 | 2.40 |
| 3.75 | 0.83 | 1.00 | 0.45 | 0.55 | 0.61 | 3.30 | 2.90 | 0.28 | 2.47 | 3.63 |
| 3.85 | 0.76 | 1.13 | 0.50 | 0.62 | 0.45 | 3.15 | 1.97 | 0.51 | 3.22 | 3.81 |
| 3.95 | 0.74 | 1.27 | 0.56 | 0.70 | 0.63 | 3.43 | 1.50 | 0.70 | 3.25 | 4.02 |
| 4.05 | 0.69 | 1.38 | 0.71 | 0.84 | 0.49 | 3.45 | 1.15 | 1.06 | 3.73 | 3.49 |
| 4.15 | 0.71 | 1.43 | 0.81 | 0.94 | 0.70 | 3.04 | 0.79 | 1.56 | 3.14 | 3.22 |
| 4.25 | 0.73 | 1.50 | 0.83 | 0.98 | 0.80 | 2.25 | 0.62 | 1.49 | 2.90 | 2.76 |
| 4.35 | 0.77 | 1.41 | 0.96 | 1.08 | 0.97 | 1.66 | 0.50 | 1.41 | 2.37 | 1.74 |
| 4.45 | 0.88 | 1.36 | 1.15 | 1.07 | 1.46 | 1.34 | 0.37 | 1.77 | 1.98 | 1.76 |
| 4.55 | 0.93 | 1.29 | 1.20 | 1.06 | 1.69 | 0.89 | 0.36 | 1.70 | 1.54 | 0.97 |
| 4.65 | 0.97 | 1.26 | 1.35 | 1.09 | 1.82 | 0.60 | 0.24 | 1.52 | 1.22 | 0.56 |
| 4.75 | 1.03 | 1.14 | 1.40 | 1.14 | 2.12 | 0.45 | 0.19 | 1.53 | 0.95 | 0.30 |
| 4.85 | 1.05 | 1.02 | 1.47 | 1.19 | 1.71 | 0.42 | 0.13 | 1.40 | 0.71 | 0.21 |
| 4.95 | 1.08 | 0.91 | 1.45 | 1.16 | 1.57 | 0.36 | 0.18 | 1.17 | 0.56 | 0.14 |
| 5.05 | 1.11 | 0.80 | 1.35 | 1.12 | 1.36 | 0.29 | 0.13 | 1.10 | 0.45 | 0.05 |
| 5.15 | 1.12 | 0.72 | 1.28 | 1.14 | 1.20 | 0.24 | 0.16 | 0.92 | 0.29 | 0.01 |
| 5.25 | 1.14 | 0.68 | 1.20 | 1.08 | 1.04 | 0.22 | 0.24 | 0.75 | 0.27 | 0 |
| 5.35 | 1.13 | 0.67 | 1.07 | 1.04 | 0.77 | 0.24 | 0.33 | 0.58 | 0.22 | 0 |
| 5.45 | 1.13 | 0.77 | 0.99 | 1.04 | 0.93 | 0.30 | 0.49 | 0.54 | 0.15 | 0 |
| 5.55 | 1.11 | 0.79 | 0.97 | 1.03 | 1.12 | 0.39 | 0.62 | 0.50 | 0.15 | 0.01 |
| 5.65 | 1.11 | 0.93 | 0.87 | 1.05 | 1.11 | 0.41 | 0.76 | 0.39 | 0.10 | 0.01 |
| 5.75 | 1.08 | 1.03 | 0.87 | 1.05 | 1.23 | 0.50 | 0.88 | 0.42 | 0.11 | 0.01 |
| 5.85 | 1.04 | 1.15 | 0.88 | 1.02 | 1.14 | 0.48 | 1.08 | 0.50 | 0.19 | 0.04 |
| 5.95 | 1.00 | 1.25 | 0.86 | 1.07 | 1.07 | 0.58 | 1.19 | 0.53 | 0.29 | 0.07 |

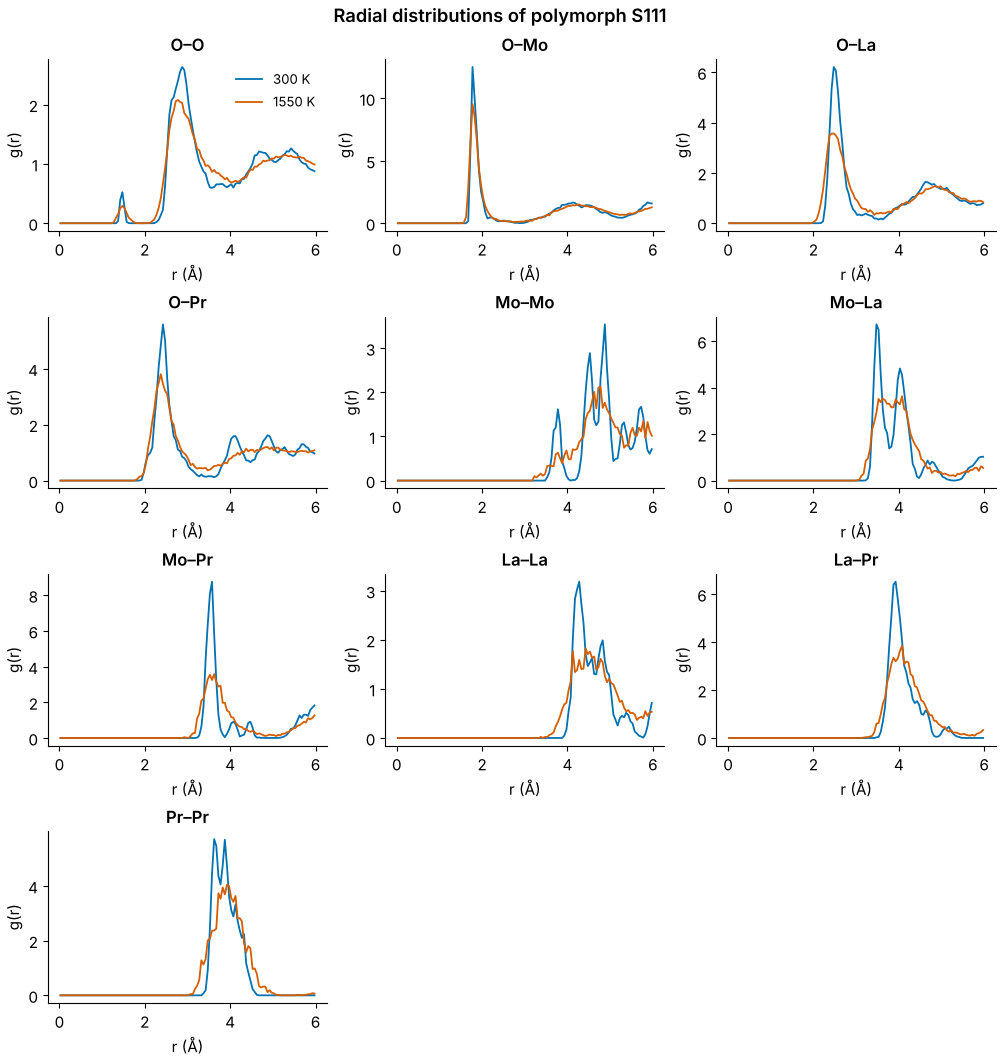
The radial distribution of each pair of elements in polymorph S111, at 300 and 1550 K.

The number of neighbours is the integral of 4πr²ρ g(r) out to the minimum after the first peak, on the finer steps. A peak under 0.8 doesn't count, and a pair is left out unless g(r), smoothed, then falls to under 1 and under 0.6 of the peak within the range gathered.

| T (K) | Pair | Peak (Å) | Height | Minimum (Å) | Of the second round the first | Of the first round the second |
| --- | --- | --- | --- | --- | --- | --- |
| 300 | O–O | 2.88 | 2.6 | 3.60 | 9.92 | 9.92 |
| 600 | O–O | 2.83 | 2.5 | 4.05 | 12.51 | 12.51 |
| 925 | O–O | 2.83 | 2.4 | 4.10 | 12.81 | 12.81 |
| 1250 | O–O | 2.83 | 2.3 | 4.10 | 12.63 | 12.63 |
| 1550 | O–O | 2.78 | 2.1 | 4.10 | 12.53 | 12.53 |
| 300 | O–Mo | 1.78 | 12.5 | 2.90 | 0.87 | 5.25 |
| 600 | O–Mo | 1.78 | 11.6 | 2.90 | 0.87 | 5.23 |
| 925 | O–Mo | 1.78 | 10.6 | 2.85 | 0.86 | 5.15 |
| 1250 | O–Mo | 1.78 | 10.0 | 2.90 | 0.86 | 5.18 |
| 1550 | O–Mo | 1.78 | 9.5 | 2.80 | 0.85 | 5.12 |
| 300 | O–La | 2.48 | 6.2 | 3.55 | 1.61 | 9.66 |
| 600 | O–La | 2.48 | 5.4 | 3.55 | 1.61 | 9.65 |
| 925 | O–La | 2.48 | 4.7 | 3.55 | 1.61 | 9.66 |
| 1250 | O–La | 2.53 | 4.1 | 3.60 | 1.61 | 9.69 |
| 1550 | O–La | 2.48 | 3.6 | 3.50 | 1.54 | 9.25 |
| 300 | O–Pr | 2.43 | 5.6 | 3.60 | 1.16 | 9.32 |
| 600 | O–Pr | 2.38 | 4.6 | 3.50 | 1.13 | 9.07 |
| 925 | O–Pr | 2.38 | 4.4 | 3.30 | 1.06 | 8.47 |
| 1250 | O–Pr | 2.38 | 4.2 | 3.35 | 1.07 | 8.59 |
| 1550 | O–Pr | 2.38 | 3.8 | 3.50 | 1.13 | 9.07 |
| 300 | Mo–Mo | 3.78 | 1.6 | 4.15 | 0.50 | 0.50 |
| 600 | Mo–Mo | 3.83 | 1.1 | 4.15 | 0.51 | 0.51 |
| 925 | Mo–Mo | 4.67 | 2.6 | 5.45 | 4.69 | 4.69 |
| 1550 | Mo–Mo | 4.78 | 2.1 | 5.40 | 4.25 | 4.25 |
| 1250 | Mo–La | 3.53 | 3.7 | 5.35 | 5.74 | 5.74 |
| 1550 | Mo–La | 3.62 | 3.5 | 5.25 | 5.69 | 5.69 |
| 300 | Mo–Pr | 3.58 | 8.8 | 4.95 | 2.50 | 3.33 |
| 600 | Mo–Pr | 3.58 | 6.1 | 5.00 | 2.50 | 3.33 |
| 925 | Mo–Pr | 3.58 | 4.7 | 5.05 | 2.50 | 3.34 |
| 1250 | Mo–Pr | 3.58 | 4.3 | 5.05 | 2.50 | 3.33 |
| 1550 | Mo–Pr | 3.62 | 3.6 | 5.10 | 2.52 | 3.36 |
| 600 | La–La | 4.28 | 2.6 | 5.75 | 4.50 | 4.50 |
| 925 | La–La | 4.23 | 2.2 | 5.70 | 4.39 | 4.39 |
| 1250 | La–La | 4.62 | 1.9 | 5.70 | 4.40 | 4.40 |
| 1550 | La–La | 4.42 | 1.8 | 5.70 | 4.42 | 4.42 |
| 300 | La–Pr | 3.93 | 6.5 | 5.70 | 4.25 | 5.67 |
| 600 | La–Pr | 3.93 | 5.6 | 5.80 | 4.25 | 5.67 |
| 925 | La–Pr | 3.98 | 4.8 | 5.75 | 4.25 | 5.67 |
| 1250 | La–Pr | 4.03 | 4.2 | 5.70 | 4.23 | 5.64 |
| 1550 | La–Pr | 4.08 | 3.8 | 5.70 | 4.21 | 5.61 |
| 300 | Pr–Pr | 3.62 | 5.7 | 4.80 | 4.00 | 4.00 |
| 600 | Pr–Pr | 3.68 | 4.8 | 5.00 | 4.00 | 4.00 |
| 925 | Pr–Pr | 4.17 | 4.1 | 5.00 | 4.00 | 4.00 |
| 1250 | Pr–Pr | 4.03 | 3.9 | 5.20 | 4.00 | 4.00 |
| 1550 | Pr–Pr | 3.93 | 4.0 | 5.30 | 4.00 | 4.00 |

### Vibrational spectra

Each element's spectrum is the power of the Fourier transform of its velocities, in overlapping windows of 4 ps, with the frequencies corrected for the time step. For comparison the 840 harmonic modes of the same box were found at 0 K by finite displacements, up to 28.5 THz, and 7 of them are imaginary, down to 9.65i THz. Those are counted as real here. The difference between the two is from expansion and anharmonic motion.

The spectrum of O in 1/THz, smoothed by a Gaussian of σ = 0.30 THz, up to 32.8 THz and without the empty rows:

| THz | Harmonic | 300 K | 600 K | 925 K | 1250 K | 1550 K |
| --- | --- | --- | --- | --- | --- | --- |
| 0.25 | 0.001 | 0.000 | 0.001 | 0.001 | 0.003 | 0.005 |
| 0.75 | 0.001 | 0.002 | 0.004 | 0.005 | 0.008 | 0.011 |
| 1.25 | 0.005 | 0.006 | 0.011 | 0.013 | 0.017 | 0.020 |
| 1.75 | 0.014 | 0.016 | 0.020 | 0.022 | 0.025 | 0.028 |
| 2.25 | 0.022 | 0.023 | 0.026 | 0.028 | 0.032 | 0.035 |
| 2.75 | 0.024 | 0.029 | 0.031 | 0.033 | 0.039 | 0.041 |
| 3.25 | 0.029 | 0.036 | 0.037 | 0.040 | 0.043 | 0.048 |
| 3.75 | 0.037 | 0.042 | 0.043 | 0.046 | 0.049 | 0.052 |
| 4.25 | 0.047 | 0.047 | 0.047 | 0.050 | 0.053 | 0.054 |
| 4.75 | 0.046 | 0.046 | 0.049 | 0.051 | 0.055 | 0.057 |
| 5.25 | 0.044 | 0.045 | 0.050 | 0.054 | 0.057 | 0.057 |
| 5.75 | 0.047 | 0.053 | 0.055 | 0.056 | 0.058 | 0.056 |
| 6.25 | 0.061 | 0.059 | 0.061 | 0.056 | 0.058 | 0.055 |
| 6.75 | 0.072 | 0.062 | 0.065 | 0.056 | 0.057 | 0.055 |
| 7.25 | 0.068 | 0.063 | 0.061 | 0.057 | 0.056 | 0.056 |
| 7.75 | 0.064 | 0.060 | 0.056 | 0.058 | 0.056 | 0.057 |
| 8.25 | 0.051 | 0.057 | 0.055 | 0.061 | 0.058 | 0.058 |
| 8.75 | 0.058 | 0.060 | 0.060 | 0.066 | 0.063 | 0.062 |
| 9.25 | 0.065 | 0.065 | 0.066 | 0.070 | 0.070 | 0.068 |
| 9.75 | 0.071 | 0.070 | 0.072 | 0.071 | 0.071 | 0.070 |
| 10.25 | 0.080 | 0.075 | 0.076 | 0.072 | 0.071 | 0.071 |
| 10.75 | 0.073 | 0.073 | 0.076 | 0.076 | 0.073 | 0.070 |
| 11.25 | 0.077 | 0.079 | 0.075 | 0.076 | 0.074 | 0.068 |
| 11.75 | 0.085 | 0.076 | 0.072 | 0.070 | 0.067 | 0.062 |
| 12.25 | 0.065 | 0.065 | 0.062 | 0.061 | 0.059 | 0.055 |
| 12.75 | 0.051 | 0.053 | 0.049 | 0.053 | 0.050 | 0.049 |
| 13.25 | 0.038 | 0.042 | 0.043 | 0.046 | 0.045 | 0.044 |
| 13.75 | 0.035 | 0.039 | 0.039 | 0.042 | 0.041 | 0.038 |
| 14.25 | 0.041 | 0.038 | 0.038 | 0.039 | 0.037 | 0.035 |
| 14.75 | 0.038 | 0.037 | 0.038 | 0.036 | 0.034 | 0.032 |
| 15.25 | 0.039 | 0.037 | 0.036 | 0.032 | 0.031 | 0.029 |
| 15.75 | 0.038 | 0.037 | 0.034 | 0.028 | 0.027 | 0.027 |
| 16.25 | 0.044 | 0.034 | 0.031 | 0.024 | 0.024 | 0.024 |
| 16.75 | 0.033 | 0.026 | 0.026 | 0.021 | 0.022 | 0.021 |
| 17.25 | 0.014 | 0.019 | 0.023 | 0.019 | 0.020 | 0.020 |
| 17.75 | 0.006 | 0.018 | 0.020 | 0.017 | 0.018 | 0.018 |
| 18.25 | 0.018 | 0.019 | 0.019 | 0.016 | 0.017 | 0.018 |
| 18.75 | 0.023 | 0.016 | 0.016 | 0.016 | 0.016 | 0.017 |
| 19.25 | 0.015 | 0.014 | 0.015 | 0.016 | 0.016 | 0.017 |
| 19.75 | 0.018 | 0.015 | 0.014 | 0.016 | 0.016 | 0.017 |
| 20.25 | 0.018 | 0.016 | 0.015 | 0.015 | 0.016 | 0.017 |
| 20.75 | 0.016 | 0.016 | 0.015 | 0.015 | 0.016 | 0.017 |
| 21.25 | 0.013 | 0.015 | 0.016 | 0.015 | 0.016 | 0.017 |
| 21.75 | 0.013 | 0.016 | 0.017 | 0.017 | 0.017 | 0.018 |
| 22.25 | 0.016 | 0.019 | 0.019 | 0.017 | 0.018 | 0.019 |
| 22.75 | 0.026 | 0.021 | 0.018 | 0.017 | 0.018 | 0.019 |
| 23.25 | 0.016 | 0.017 | 0.014 | 0.018 | 0.019 | 0.020 |
| 23.75 | 0.016 | 0.016 | 0.016 | 0.020 | 0.021 | 0.021 |
| 24.25 | 0.021 | 0.022 | 0.023 | 0.026 | 0.023 | 0.023 |
| 24.75 | 0.026 | 0.027 | 0.028 | 0.029 | 0.023 | 0.024 |
| 25.25 | 0.024 | 0.026 | 0.028 | 0.026 | 0.022 | 0.024 |
| 25.75 | 0.026 | 0.026 | 0.025 | 0.024 | 0.021 | 0.022 |
| 26.25 | 0.034 | 0.031 | 0.023 | 0.022 | 0.018 | 0.018 |
| 26.75 | 0.032 | 0.026 | 0.019 | 0.017 | 0.017 | 0.014 |
| 27.25 | 0.013 | 0.015 | 0.017 | 0.017 | 0.016 | 0.012 |
| 27.75 | 0.015 | 0.018 | 0.019 | 0.016 | 0.010 | 0.009 |
| 28.25 | 0.015 | 0.011 | 0.008 | 0.007 | 0.005 | 0.005 |
| 28.75 | 0.003 | 0.002 | 0.002 | 0.003 | 0.003 | 0.003 |
| 29.25 | 0.000 | 0.001 | 0.001 | 0.002 | 0.002 | 0.002 |
| 29.75 | 0.000 | 0.001 | 0.001 | 0.001 | 0.001 | 0.002 |
| 30.25 | 0.000 | 0.000 | 0.001 | 0.001 | 0.001 | 0.001 |
| 30.75 | 0.000 | 0.000 | 0.001 | 0.001 | 0.001 | 0.001 |
| 31.25 | 0.000 | 0.000 | 0.000 | 0.001 | 0.001 | 0.001 |
| 31.75 | 0.000 | 0.000 | 0.000 | 0.001 | 0.001 | 0.001 |
| 32.25 | 0.000 | 0.000 | 0.000 | 0.000 | 0.001 | 0.001 |
| 32.75 | 0.000 | 0.000 | 0.000 | 0.000 | 0.001 | 0.001 |

The spectrum of Mo in 1/THz, smoothed by a Gaussian of σ = 0.30 THz, up to 32.8 THz and without the empty rows:

| THz | Harmonic | 300 K | 600 K | 925 K | 1250 K | 1550 K |
| --- | --- | --- | --- | --- | --- | --- |
| 0.25 | 0.007 | 0.001 | 0.003 | 0.003 | 0.005 | 0.007 |
| 0.75 | 0.005 | 0.008 | 0.014 | 0.017 | 0.025 | 0.029 |
| 1.25 | 0.028 | 0.032 | 0.045 | 0.049 | 0.066 | 0.066 |
| 1.75 | 0.077 | 0.080 | 0.086 | 0.089 | 0.103 | 0.101 |
| 2.25 | 0.113 | 0.110 | 0.110 | 0.114 | 0.125 | 0.119 |
| 2.75 | 0.112 | 0.118 | 0.116 | 0.127 | 0.137 | 0.131 |
| 3.25 | 0.123 | 0.133 | 0.129 | 0.135 | 0.136 | 0.137 |
| 3.75 | 0.132 | 0.137 | 0.131 | 0.130 | 0.132 | 0.128 |
| 4.25 | 0.131 | 0.131 | 0.122 | 0.120 | 0.117 | 0.116 |
| 4.75 | 0.120 | 0.115 | 0.111 | 0.108 | 0.104 | 0.104 |
| 5.25 | 0.105 | 0.097 | 0.098 | 0.097 | 0.090 | 0.085 |
| 5.75 | 0.080 | 0.082 | 0.085 | 0.080 | 0.072 | 0.067 |
| 6.25 | 0.069 | 0.070 | 0.075 | 0.066 | 0.057 | 0.056 |
| 6.75 | 0.073 | 0.063 | 0.067 | 0.054 | 0.048 | 0.048 |
| 7.25 | 0.062 | 0.056 | 0.052 | 0.045 | 0.041 | 0.041 |
| 7.75 | 0.050 | 0.046 | 0.040 | 0.038 | 0.035 | 0.038 |
| 8.25 | 0.036 | 0.037 | 0.034 | 0.035 | 0.034 | 0.038 |
| 8.75 | 0.032 | 0.032 | 0.033 | 0.035 | 0.036 | 0.040 |
| 9.25 | 0.027 | 0.030 | 0.034 | 0.037 | 0.038 | 0.041 |
| 9.75 | 0.027 | 0.031 | 0.036 | 0.038 | 0.040 | 0.043 |
| 10.25 | 0.036 | 0.036 | 0.039 | 0.040 | 0.041 | 0.043 |
| 10.75 | 0.037 | 0.038 | 0.041 | 0.043 | 0.042 | 0.042 |
| 11.25 | 0.038 | 0.042 | 0.040 | 0.041 | 0.040 | 0.038 |
| 11.75 | 0.039 | 0.038 | 0.037 | 0.034 | 0.032 | 0.030 |
| 12.25 | 0.032 | 0.033 | 0.029 | 0.026 | 0.024 | 0.023 |
| 12.75 | 0.027 | 0.025 | 0.020 | 0.018 | 0.017 | 0.017 |
| 13.25 | 0.016 | 0.015 | 0.014 | 0.012 | 0.012 | 0.013 |
| 13.75 | 0.010 | 0.010 | 0.009 | 0.009 | 0.009 | 0.010 |
| 14.25 | 0.008 | 0.007 | 0.007 | 0.007 | 0.008 | 0.009 |
| 14.75 | 0.006 | 0.006 | 0.006 | 0.007 | 0.007 | 0.008 |
| 15.25 | 0.005 | 0.005 | 0.005 | 0.006 | 0.006 | 0.007 |
| 15.75 | 0.003 | 0.004 | 0.005 | 0.006 | 0.006 | 0.008 |
| 16.25 | 0.003 | 0.004 | 0.006 | 0.006 | 0.007 | 0.008 |
| 16.75 | 0.003 | 0.004 | 0.007 | 0.007 | 0.008 | 0.008 |
| 17.25 | 0.002 | 0.005 | 0.008 | 0.008 | 0.009 | 0.009 |
| 17.75 | 0.002 | 0.008 | 0.011 | 0.009 | 0.010 | 0.010 |
| 18.25 | 0.011 | 0.012 | 0.012 | 0.010 | 0.011 | 0.012 |
| 18.75 | 0.016 | 0.012 | 0.012 | 0.012 | 0.012 | 0.013 |
| 19.25 | 0.013 | 0.012 | 0.012 | 0.013 | 0.013 | 0.014 |
| 19.75 | 0.019 | 0.014 | 0.013 | 0.013 | 0.013 | 0.014 |
| 20.25 | 0.019 | 0.016 | 0.014 | 0.013 | 0.014 | 0.015 |
| 20.75 | 0.016 | 0.016 | 0.015 | 0.013 | 0.014 | 0.015 |
| 21.25 | 0.014 | 0.016 | 0.016 | 0.015 | 0.015 | 0.015 |
| 21.75 | 0.013 | 0.016 | 0.017 | 0.017 | 0.016 | 0.016 |
| 22.25 | 0.015 | 0.018 | 0.018 | 0.016 | 0.016 | 0.017 |
| 22.75 | 0.024 | 0.019 | 0.016 | 0.016 | 0.016 | 0.017 |
| 23.25 | 0.014 | 0.014 | 0.011 | 0.016 | 0.016 | 0.017 |
| 23.75 | 0.012 | 0.011 | 0.011 | 0.018 | 0.017 | 0.017 |
| 24.25 | 0.010 | 0.013 | 0.016 | 0.022 | 0.019 | 0.017 |
| 24.75 | 0.018 | 0.021 | 0.023 | 0.023 | 0.018 | 0.017 |
| 25.25 | 0.024 | 0.023 | 0.023 | 0.019 | 0.017 | 0.016 |
| 25.75 | 0.023 | 0.019 | 0.019 | 0.018 | 0.015 | 0.013 |
| 26.25 | 0.022 | 0.021 | 0.017 | 0.017 | 0.012 | 0.011 |
| 26.75 | 0.022 | 0.018 | 0.013 | 0.011 | 0.009 | 0.007 |
| 27.25 | 0.009 | 0.008 | 0.006 | 0.007 | 0.005 | 0.004 |
| 27.75 | 0.002 | 0.003 | 0.004 | 0.004 | 0.003 | 0.003 |
| 28.25 | 0.001 | 0.001 | 0.002 | 0.002 | 0.002 | 0.002 |
| 28.75 | 0.000 | 0.000 | 0.001 | 0.001 | 0.001 | 0.001 |
| 29.25 | 0.000 | 0.000 | 0.001 | 0.001 | 0.001 | 0.001 |
| 29.75 | 0.000 | 0.000 | 0.000 | 0.001 | 0.001 | 0.001 |
| 30.25 | 0.000 | 0.000 | 0.000 | 0.000 | 0.001 | 0.001 |
| 30.75 | 0.000 | 0.000 | 0.000 | 0.000 | 0.000 | 0.001 |

The spectrum of La in 1/THz, smoothed by a Gaussian of σ = 0.30 THz, up to 32.8 THz and without the empty rows:

| THz | Harmonic | 300 K | 600 K | 925 K | 1250 K | 1550 K |
| --- | --- | --- | --- | --- | --- | --- |
| 0.25 | 0.010 | 0.002 | 0.008 | 0.008 | 0.013 | 0.016 |
| 0.75 | 0.008 | 0.017 | 0.031 | 0.039 | 0.056 | 0.064 |
| 1.25 | 0.052 | 0.063 | 0.094 | 0.106 | 0.141 | 0.142 |
| 1.75 | 0.150 | 0.155 | 0.176 | 0.184 | 0.225 | 0.214 |
| 2.25 | 0.223 | 0.226 | 0.230 | 0.237 | 0.270 | 0.262 |
| 2.75 | 0.227 | 0.249 | 0.251 | 0.266 | 0.270 | 0.269 |
| 3.25 | 0.253 | 0.261 | 0.251 | 0.261 | 0.229 | 0.230 |
| 3.75 | 0.250 | 0.240 | 0.223 | 0.220 | 0.185 | 0.186 |
| 4.25 | 0.210 | 0.204 | 0.181 | 0.168 | 0.150 | 0.148 |
| 4.75 | 0.175 | 0.167 | 0.152 | 0.134 | 0.121 | 0.118 |
| 5.25 | 0.136 | 0.127 | 0.113 | 0.102 | 0.089 | 0.088 |
| 5.75 | 0.087 | 0.085 | 0.079 | 0.074 | 0.063 | 0.063 |
| 6.25 | 0.055 | 0.055 | 0.057 | 0.050 | 0.042 | 0.045 |
| 6.75 | 0.040 | 0.036 | 0.039 | 0.032 | 0.029 | 0.031 |
| 7.25 | 0.026 | 0.025 | 0.024 | 0.023 | 0.022 | 0.023 |
| 7.75 | 0.020 | 0.017 | 0.016 | 0.017 | 0.016 | 0.017 |
| 8.25 | 0.012 | 0.011 | 0.011 | 0.012 | 0.012 | 0.013 |
| 8.75 | 0.007 | 0.008 | 0.008 | 0.009 | 0.009 | 0.010 |
| 9.25 | 0.005 | 0.006 | 0.007 | 0.007 | 0.007 | 0.008 |
| 9.75 | 0.005 | 0.005 | 0.006 | 0.006 | 0.007 | 0.007 |
| 10.25 | 0.005 | 0.005 | 0.006 | 0.005 | 0.006 | 0.006 |
| 10.75 | 0.005 | 0.004 | 0.005 | 0.005 | 0.005 | 0.005 |
| 11.25 | 0.005 | 0.004 | 0.004 | 0.004 | 0.004 | 0.004 |
| 11.75 | 0.004 | 0.004 | 0.004 | 0.004 | 0.004 | 0.004 |
| 12.25 | 0.004 | 0.004 | 0.004 | 0.003 | 0.003 | 0.003 |
| 12.75 | 0.003 | 0.003 | 0.003 | 0.003 | 0.003 | 0.003 |
| 13.25 | 0.002 | 0.002 | 0.002 | 0.002 | 0.002 | 0.002 |
| 13.75 | 0.001 | 0.002 | 0.002 | 0.002 | 0.002 | 0.002 |
| 14.25 | 0.002 | 0.001 | 0.001 | 0.001 | 0.002 | 0.002 |
| 14.75 | 0.001 | 0.001 | 0.001 | 0.001 | 0.001 | 0.001 |
| 15.25 | 0.001 | 0.001 | 0.001 | 0.001 | 0.001 | 0.001 |
| 15.75 | 0.001 | 0.001 | 0.001 | 0.001 | 0.001 | 0.001 |
| 16.25 | 0.001 | 0.001 | 0.001 | 0.001 | 0.001 | 0.001 |
| 16.75 | 0.001 | 0.001 | 0.001 | 0.001 | 0.001 | 0.001 |
| 17.25 | 0.000 | 0.001 | 0.001 | 0.001 | 0.001 | 0.001 |
| 17.75 | 0.000 | 0.001 | 0.001 | 0.001 | 0.001 | 0.001 |
| 18.25 | 0.000 | 0.001 | 0.001 | 0.001 | 0.001 | 0.001 |
| 18.75 | 0.001 | 0.000 | 0.000 | 0.001 | 0.001 | 0.001 |
| 19.25 | 0.000 | 0.000 | 0.000 | 0.000 | 0.000 | 0.001 |

The spectrum of Pr in 1/THz, smoothed by a Gaussian of σ = 0.30 THz, up to 32.8 THz and without the empty rows:

| THz | Harmonic | 300 K | 600 K | 925 K | 1250 K | 1550 K |
| --- | --- | --- | --- | --- | --- | --- |
| 0.25 | 0.010 | 0.002 | 0.005 | 0.005 | 0.008 | 0.010 |
| 0.75 | 0.008 | 0.012 | 0.020 | 0.024 | 0.032 | 0.043 |
| 1.25 | 0.032 | 0.040 | 0.060 | 0.072 | 0.083 | 0.109 |
| 1.75 | 0.098 | 0.112 | 0.120 | 0.139 | 0.160 | 0.184 |
| 2.25 | 0.177 | 0.191 | 0.181 | 0.192 | 0.231 | 0.229 |
| 2.75 | 0.235 | 0.248 | 0.234 | 0.230 | 0.255 | 0.240 |
| 3.25 | 0.223 | 0.254 | 0.251 | 0.243 | 0.222 | 0.216 |
| 3.75 | 0.202 | 0.209 | 0.217 | 0.215 | 0.183 | 0.182 |
| 4.25 | 0.197 | 0.185 | 0.184 | 0.173 | 0.155 | 0.155 |
| 4.75 | 0.163 | 0.161 | 0.158 | 0.140 | 0.139 | 0.137 |
| 5.25 | 0.150 | 0.141 | 0.138 | 0.122 | 0.120 | 0.115 |
| 5.75 | 0.153 | 0.132 | 0.108 | 0.107 | 0.100 | 0.087 |
| 6.25 | 0.090 | 0.085 | 0.075 | 0.081 | 0.072 | 0.065 |
| 6.75 | 0.047 | 0.046 | 0.055 | 0.056 | 0.049 | 0.047 |
| 7.25 | 0.040 | 0.035 | 0.041 | 0.038 | 0.037 | 0.034 |
| 7.75 | 0.035 | 0.029 | 0.027 | 0.028 | 0.026 | 0.024 |
| 8.25 | 0.022 | 0.019 | 0.018 | 0.021 | 0.018 | 0.018 |
| 8.75 | 0.013 | 0.013 | 0.014 | 0.016 | 0.014 | 0.015 |
| 9.25 | 0.013 | 0.010 | 0.012 | 0.013 | 0.012 | 0.012 |
| 9.75 | 0.014 | 0.009 | 0.010 | 0.011 | 0.010 | 0.010 |
| 10.25 | 0.010 | 0.008 | 0.009 | 0.009 | 0.009 | 0.008 |
| 10.75 | 0.007 | 0.007 | 0.008 | 0.008 | 0.008 | 0.007 |
| 11.25 | 0.007 | 0.007 | 0.007 | 0.007 | 0.007 | 0.006 |
| 11.75 | 0.008 | 0.006 | 0.006 | 0.006 | 0.006 | 0.006 |
| 12.25 | 0.005 | 0.004 | 0.005 | 0.006 | 0.005 | 0.005 |
| 12.75 | 0.003 | 0.004 | 0.004 | 0.005 | 0.004 | 0.005 |
| 13.25 | 0.003 | 0.003 | 0.004 | 0.004 | 0.004 | 0.004 |
| 13.75 | 0.002 | 0.003 | 0.003 | 0.003 | 0.004 | 0.003 |
| 14.25 | 0.003 | 0.003 | 0.003 | 0.003 | 0.003 | 0.003 |
| 14.75 | 0.003 | 0.003 | 0.003 | 0.003 | 0.003 | 0.003 |
| 15.25 | 0.003 | 0.003 | 0.003 | 0.003 | 0.002 | 0.002 |
| 15.75 | 0.002 | 0.003 | 0.003 | 0.002 | 0.002 | 0.002 |
| 16.25 | 0.003 | 0.003 | 0.002 | 0.002 | 0.002 | 0.002 |
| 16.75 | 0.002 | 0.002 | 0.002 | 0.001 | 0.002 | 0.001 |
| 17.25 | 0.001 | 0.001 | 0.001 | 0.001 | 0.001 | 0.001 |
| 17.75 | 0.000 | 0.001 | 0.001 | 0.001 | 0.001 | 0.001 |
| 18.25 | 0.000 | 0.001 | 0.001 | 0.001 | 0.001 | 0.001 |
| 18.75 | 0.000 | 0.001 | 0.001 | 0.001 | 0.001 | 0.001 |
| 19.25 | 0.000 | 0.000 | 0.001 | 0.001 | 0.001 | 0.001 |
| 19.75 | 0.000 | 0.000 | 0.000 | 0.001 | 0.001 | 0.001 |
| 20.25 | 0.000 | 0.000 | 0.000 | 0.001 | 0.001 | 0.001 |
| 20.75 | 0.000 | 0.000 | 0.000 | 0.000 | 0.000 | 0.001 |

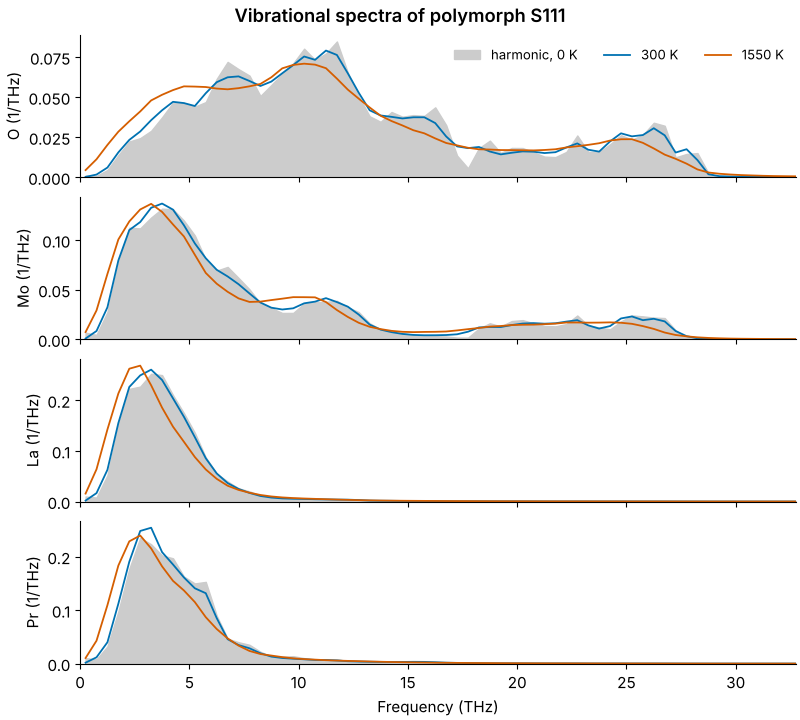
Each element's vibrational spectrum in polymorph S111, from its velocities at 300 and 1550 K, over the harmonic spectrum of the same box at 0 K (grey). Each curve has an area of 1.

Each element's mean frequency is the first moment of its spectrum before smoothing, from 0.2 THz to a quarter above the highest harmonic mode. Broad tails count in it, so it can rise while the peaks fall. The table has it in THz, with the error from the scatter between parts of the run, and its change from the harmonic one.

| Element | Harmonic | 300 K | 600 K | 925 K | 1250 K | 1550 K |
| --- | --- | --- | --- | --- | --- | --- |
| O | 12.50 | 12.43 ± 0.04 (−0.6%) | 12.20 ± 0.09 (−2.4%) | 12.03 ± 0.05 (−3.7%) | 11.73 ± 0.08 (−6.1%) | 11.64 ± 0.07 (−6.9%) |
| Mo | 8.60 | 8.59 ± 0.08 (−0.0%) | 8.46 ± 0.12 (−1.6%) | 8.47 ± 0.04 (−1.5%) | 8.11 ± 0.11 (−5.6%) | 8.17 ± 0.04 (−5.0%) |
| La | 3.95 | 3.92 ± 0.01 (−0.9%) | 3.82 ± 0.02 (−3.4%) | 3.73 ± 0.03 (−5.6%) | 3.55 ± 0.05 (−10.3%) | 3.58 ± 0.01 (−9.5%) |
| Pr | 4.45 | 4.36 ± 0.03 (−2.0%) | 4.33 ± 0.04 (−2.8%) | 4.29 ± 0.05 (−3.6%) | 4.14 ± 0.02 (−7.0%) | 4.03 ± 0.04 (−9.5%) |

In the heating the potential warned, for 58% of the configurations, that its answers are less reliable.

In the runs beside the melt the potential warned, for 91% of the configurations, that its answers are less reliable.

In the runs at fixed temperatures the potential warned, for 62% of the configurations, that its answers are less reliable.

